# Simulated properties of Na3Hg2HN6O19, polymorph S46

The nominal charges in Na3Hg2HN6O19 are Na +1, Hg +2, H +1, N +5 and O -2. A structure search gave the polymorphs and their orderings their names. “The learned potential” is the interatomic potential of that search. These logs supplement a report on the compound, whose other calculations supply the inputs that aren't derived here.

S46, an ordered state, as relaxed in r²SCAN+rVV10 with no U, in fractional coordinates:
P1; a 7.973, b 8.143, c 11.786, α 91.7, β 91.2, γ 91.4
Na 0.877 0.196 0.994
Na 0.065 0.388 0.446
Na 0.075 0.435 0.741
Na 0.550 0.054 0.436
Na 0.771 0.773 0.164
Na 0.562 0.132 0.742
Hg 0.257 0.775 0.967
Hg 0.969 0.892 0.432
Hg 0.361 0.334 0.209
Hg 0.503 0.653 0.731
H 0.695 0.756 0.406
H 0.337 0.501 0.879
N 0.863 0.162 0.626
N 0.672 0.855 0.917
N 0.018 0.158 0.221
N 0.164 0.631 0.236
N 0.683 0.433 0.304
N 0.382 0.363 0.565
N 0.264 0.897 0.580
N 0.814 0.614 0.627
N 0.230 0.095 0.840
N 0.938 0.548 0.996
N 0.531 0.309 0.990
N 0.391 0.944 0.175
O 0.517 0.353 0.621
O 0.227 0.914 0.473
O 0.359 0.008 0.857
O 0.931 0.590 0.562
O 0.969 0.700 0.982
O 0.584 0.247 0.079
O 0.601 0.304 0.330
O 0.282 0.976 0.098
O 0.682 0.895 0.815
O 0.754 0.057 0.592
O 0.076 0.753 0.236
O 0.074 0.153 0.321
O 0.897 0.072 0.186
O 0.221 0.574 0.144
O 0.844 0.239 0.717
O 0.604 0.718 0.940
O 0.824 0.585 0.729
O 0.156 0.865 0.648
O 0.003 0.442 0.933
O 0.245 0.211 0.775
O 0.472 0.819 0.169
O 0.617 0.308 0.903
O 0.341 0.256 0.491
O 0.832 0.452 0.334
O 0.407 0.046 0.256
O 0.609 0.538 0.248
O 0.417 0.915 0.605
O 0.287 0.482 0.583
O 0.676 0.671 0.587
O 0.097 0.060 0.888
O 0.388 0.373 0.990
O 0.843 0.507 0.072
O 0.734 0.853 0.368
O 0.297 0.592 0.833
O 0.202 0.561 0.327
O 0.991 0.188 0.568
O 0.088 0.256 0.153
O 0.728 0.947 0.995
Na has 6 to 8 O at 2.28–2.75 Å (uncounted ones from 2.84); Hg has 2 to 8 O at 2.02–2.65 Å (uncounted ones from 2.56); H has 1 O at 0.97–0.99 Å; N has 3 O at 1.22–1.30 Å.
By those neighbours, the Na polyhedra share corners and edges with one another and form a three-dimensional network; the Hg polyhedra share corners with one another and form isolated groups; no two H share an anion; no two N share an anion. All the bonds between cations and anions together form a three-dimensional network.

A calculation below may use another cell or other axes, or relax the structure again.

## Thermal expansion and heat capacity of polymorph S46

The phonons here are calculated in the learned interatomic potential that was used for the structure search.

A harmonic crystal doesn't expand. A real one does because its frequencies change with strain, so that straining it can lower the phonons' free energy at the cost of some elastic energy. Two routes are taken. The first expands to first order about the static structure, which gives every direction. The second finds the least of the free energy over several volumes, which also gives the bulk modulus against temperature, but it keeps the static shape of the cell at each volume. Neither includes the change of frequency that the phonons' own amplitudes bring.

### Polymorph S46

The structure (P1, 62 atoms) was taken from DFT and relaxed again in the learned potential, since phonons need a structure at rest in the forces that are used. Its volume went from 12.330 to 12.615 Å³ per atom, a change of 2.3%, and the furthest that an atom moved within the cell was 0.269 Å. The conventional cell is then a = 7.982, b = 8.234 and c = 11.914 Å, with α = 92.0°, β = 91.3° and γ = 91.5°.

The force constants come from moving each of the 62 atoms of the primitive cell by ±0.02 Å along three axes, in a supercell of 2976 atoms whose shortest repeat is 36.2 Å. On a mesh of 8×8×4 wave vectors, which avoids Γ, the frequencies reach 112.82 THz and average 16.35 THz. As interpolated, the lowest is imaginary, at 0.10i THz, and the 0.02% of the modes that are imaginary or under 0.1 THz are left out of every sum.

The softest interpolated modes were calculated again in supercells that hold their wave vectors, which are given in the conventional cell's reciprocal axes.

| q | Atoms in the supercell | Lowest mode as interpolated (THz) | Calculated directly (THz) |
| --- | --- | --- | --- |
| (1/2, 1/2, 1/2) | 124 | 0.23i | 0.12i |

The mesh's modes are spread as follows, per atom of the crystal. Each mode is divided among the elements by their shares of its kinetic energy.

| Frequency (THz) | All | H | N | O | Na | Hg |
| --- | --- | --- | --- | --- | --- | --- |
| 0.00 to 3.76 | 0.8085 | 0.0013 | 0.0750 | 0.4857 | 0.0805 | 0.1660 |
| 3.76 to 7.52 | 0.7278 | 0.0022 | 0.0465 | 0.4872 | 0.1765 | 0.0154 |
| 7.52 to 11.28 | 0.1570 | 0.0014 | 0.0117 | 0.1031 | 0.0328 | 0.0080 |
| 11.28 to 15.04 | 0.0484 | 0.0152 | 0.0003 | 0.0301 | 0.0003 | 0.0024 |
| 15.04 to 18.81 | 0.0161 | 0.0006 | 0.0001 | 0.0141 | 0.0000 | 0.0013 |
| 18.81 to 22.57 | 0.2581 | 0.0001 | 0.0155 | 0.2424 | 0.0001 | 0.0001 |
| 22.57 to 26.33 | 0.3226 | 0.0002 | 0.1561 | 0.1660 | 0.0000 | 0.0002 |
| 26.33 to 30.09 | 0.0161 | 0.0151 | 0.0001 | 0.0009 | 0.0000 | 0.0000 |
| 30.09 to 33.85 | 0.2097 | 0.0151 | 0.0076 | 0.1869 | 0.0000 | 0.0000 |
| 33.85 to 37.61 | 0.0161 | 0.0148 | 0.0002 | 0.0011 | 0.0000 | 0.0000 |
| 37.61 to 41.37 | 0.1302 | 0.0002 | 0.0875 | 0.0425 | 0.0000 | 0.0000 |
| 41.37 to 45.13 | 0.1758 | 0.0002 | 0.1236 | 0.0519 | 0.0000 | 0.0000 |
| 45.13 to 48.89 | 0.0811 | 0.0001 | 0.0564 | 0.0247 | 0.0000 | 0.0000 |
| 101.55 to 105.31 | 0.0161 | 0.0152 | 0.0000 | 0.0010 | 0.0000 | 0.0000 |
| 109.07 to 112.83 | 0.0161 | 0.0152 | 0.0000 | 0.0009 | 0.0000 | 0.0000 |

#### Heat capacity and entropy

With x = hν/kT, a mode adds k·x²eˣ/(eˣ − 1)² to the heat capacity, k[x/(eˣ − 1) − ln(1 − e⁻ˣ)] to the entropy, and hν/2 + kT ln(1 − e⁻ˣ) to the free energy. These are averaged over the mesh, and given per atom. The mean square frequency is 564.55 THz², which corresponds to a Debye temperature of (h/k)·√(5⟨ν²⟩/3) = 1472 K.

| T (K) | Free energy (meV) | Energy (meV) | Entropy (k) | Cv (k) | Cv (J/(g K)) |
| --- | --- | --- | --- | --- | --- |
| 0 | 101.42 | 101.42 | 0.0000 | 0.0000 | 0.0000 |
| 30 | 101.26 | 101.76 | 0.1952 | 0.3495 | 0.1049 |
| 40 | 101.03 | 102.14 | 0.3194 | 0.5222 | 0.1567 |
| 50 | 100.70 | 102.66 | 0.4537 | 0.6850 | 0.2055 |
| 75 | 99.35 | 104.50 | 0.7968 | 1.0082 | 0.3025 |
| 100 | 97.29 | 106.92 | 1.1182 | 1.2214 | 0.3664 |
| 125 | 94.56 | 109.72 | 1.4072 | 1.3656 | 0.4097 |
| 150 | 91.24 | 112.78 | 1.6661 | 1.4731 | 0.4419 |
| 200 | 83.07 | 119.51 | 2.1141 | 1.6439 | 0.4932 |
| 250 | 73.12 | 126.92 | 2.4972 | 1.7928 | 0.5378 |
| 300 | 61.62 | 134.94 | 2.8362 | 1.9289 | 0.5787 |
| 350 | 48.72 | 143.52 | 3.1430 | 2.0521 | 0.6156 |
| 400 | 34.57 | 152.60 | 3.4243 | 2.1616 | 0.6485 |
| 450 | 19.25 | 162.13 | 3.6846 | 2.2576 | 0.6773 |
| 500 | 2.84 | 172.04 | 3.9269 | 2.3409 | 0.7023 |
| 600 | −32.93 | 192.82 | 4.3662 | 2.4751 | 0.7425 |
| 700 | −72.26 | 214.60 | 4.7556 | 2.5750 | 0.7725 |
| 800 | −114.78 | 237.13 | 5.1046 | 2.6503 | 0.7951 |
| 900 | −160.14 | 260.22 | 5.4202 | 2.7079 | 0.8123 |
| 1000 | −208.11 | 283.76 | 5.7079 | 2.7527 | 0.8258 |

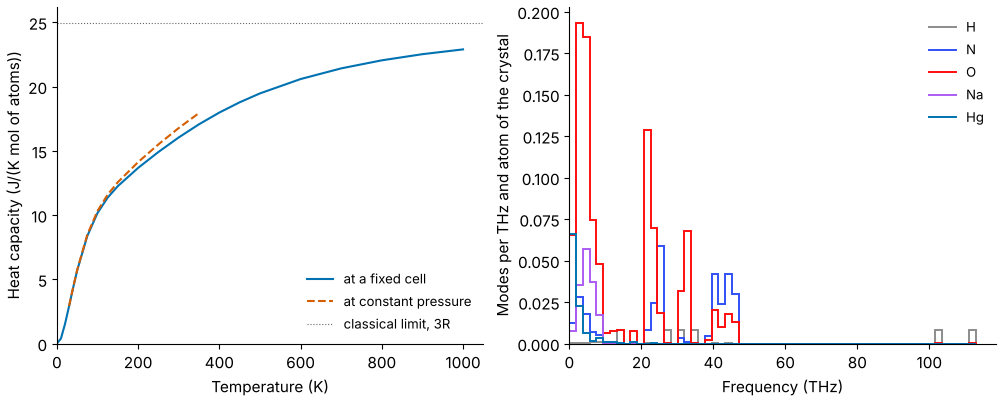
The lattice's heat capacity in S46 (left), and the density of the phonons from which it comes, divided among the elements by their shares of each mode's kinetic energy (right). The curve at constant pressure ends before the strain from warming passes 1.7% in the mean or 3% in one direction.

#### Stiffness

The cell was strained by ±0.6% in each of the six Voigt directions, with shears as engineering strains, and its atoms were relaxed each time. x, y and z are the Cartesian axes in which the conventional cell's unit vectors are a = (1.000, 0.000, 0.000), b = (−0.026, 1.000, −0.002), c = (−0.023, −0.033, 0.999). Stresses are in GPa, and positive in tension.

| Strain | xx | yy | zz | yz | xz | xy | Energy (meV/atom) | Largest shift (Å) |
| --- | --- | --- | --- | --- | --- | --- | --- | --- |
| +xx | 0.207 | 0.111 | 0.109 | −0.008 | 0.011 | −0.006 | 0.048 | 0.048 |
| −xx | −0.212 | −0.116 | −0.108 | 0.013 | −0.012 | 0.004 | 0.048 | 0.047 |
| +yy | 0.112 | 0.170 | 0.090 | 0.009 | 0.001 | −0.006 | 0.039 | 0.036 |
| −yy | −0.116 | −0.178 | −0.088 | −0.006 | 0.000 | 0.005 | 0.040 | 0.036 |
| +zz | 0.108 | 0.085 | 0.163 | 0.016 | −0.004 | 0.001 | 0.038 | 0.037 |
| −zz | −0.110 | −0.090 | −0.162 | −0.009 | 0.006 | −0.004 | 0.035 | 0.037 |
| +yz | −0.009 | 0.004 | 0.015 | 0.042 | 0.000 | 0.009 | 0.010 | 0.040 |
| −yz | 0.011 | −0.008 | −0.005 | −0.027 | 0.001 | −0.013 | 0.006 | 0.072 |
| +xz | 0.012 | 0.000 | −0.006 | 0.001 | 0.067 | −0.001 | 0.014 | 0.017 |
| −xz | −0.011 | −0.001 | 0.009 | 0.004 | −0.067 | 0.001 | 0.014 | 0.019 |
| +xy | −0.006 | −0.007 | 0.003 | 0.013 | −0.001 | 0.063 | 0.013 | 0.017 |
| −xy | 0.004 | 0.004 | −0.003 | −0.009 | 0.001 | −0.063 | 0.015 | 0.014 |

Each column of the stiffness is the difference between two such stresses over 0.012. So C₁₁ = (0.207 − (−0.212))/0.012 = 34.9 GPa. Making the matrix symmetric and giving it the relaxed structure's symmetry changes no entry by more than 0.3 GPa.

| C (GPa) | xx | yy | zz | yz | xz | xy |
| --- | --- | --- | --- | --- | --- | --- |
| xx | 34.9 | 19.0 | 18.1 | −1.7 | 1.9 | −0.9 |
| yy | 19.0 | 29.0 | 14.7 | 1.1 | 0.1 | −1.0 |
| zz | 18.1 | 14.7 | 27.0 | 1.9 | −1.0 | 0.4 |
| yz | −1.7 | 1.1 | 1.9 | 5.7 | −0.2 | 1.8 |
| xz | 1.9 | 0.1 | −1.0 | −0.2 | 11.2 | −0.2 |
| xy | −0.9 | −1.0 | 0.4 | 1.8 | −0.2 | 10.6 |

Its least eigenvalue is 4.3 GPa, so it resists every strain. Its inverse is the compliance S, and one over the sum of S's upper left nine entries is the static bulk modulus under even pressure, 20.6 GPa.

#### Grüneisen parameters

The force constants were calculated again in each of the twelve strained cells. A mode with eigenvector e and angular frequency ω then has γᵢ = −⟨e|∂D/∂εᵢ|e⟩/(2ω²) = −∂ln ω/∂εᵢ, where D is the dynamical matrix, and its volume parameter is the mean of γ along x, y and z. The optical modes at Γ are these. Modes within 0.005 THz share their mean. No separate long-range electric term is added to the phonons, so the splitting of longitudinal from transverse optical modes is missing at Γ and rough near it.

| Mode | THz | Mostly | γ xx | γ yy | γ zz | γ volume |
| --- | --- | --- | --- | --- | --- | --- |
| 4 | 0.67 | O 46% | 5.67 | 9.56 | −6.76 | 2.82 |
| 5 | 0.91 | O 48% | 1.83 | 0.74 | 2.44 | 1.67 |
| 6 | 1.04 | Hg 55% | 0.96 | 1.18 | 1.28 | 1.14 |
| 7 | 1.09 | Hg 57% | 2.10 | 2.56 | 2.49 | 2.39 |
| 8 | 1.18 | O 48% | 0.90 | 1.77 | −0.82 | 0.61 |
| 9 | 1.23 | Hg 61% | 0.50 | 2.11 | −1.09 | 0.51 |
| 10 | 1.35 | Hg 46% | 0.37 | 0.74 | 2.32 | 1.14 |
| 11 | 1.36 | Hg 46% | 2.77 | 3.20 | 1.26 | 2.41 |
| 12 | 1.39 | Hg 44% | 2.21 | 2.42 | 1.16 | 1.93 |
| 13 | 1.46 | Hg 47% | 4.38 | 1.88 | 2.29 | 2.85 |
| 14 | 1.59 | O 44% | 2.45 | 2.14 | 1.65 | 2.08 |
| 15 | 1.65 | Hg 45% | 1.52 | 2.07 | 1.71 | 1.77 |
| 16 | 1.71 | O 58% | 1.98 | 0.62 | 1.91 | 1.50 |
| 17 | 1.79 | O 69% | 2.24 | 0.92 | 1.38 | 1.51 |
| 18 | 1.87 | O 67% | 0.69 | 0.80 | 1.07 | 0.85 |
| 19 | 1.92 | O 61% | 1.97 | 2.05 | 0.47 | 1.50 |
| 20 | 2.01 | O 54% | 0.14 | 3.79 | −0.04 | 1.29 |
| 21 | 2.10 | O 59% | 2.62 | 1.24 | 1.90 | 1.92 |
| 22 | 2.14 | O 73% | 0.51 | 1.47 | 0.77 | 0.92 |
| 23 | 2.19 | O 61% | 1.95 | −0.44 | −0.58 | 0.31 |
| 24 | 2.27 | O 76% | 0.71 | 1.11 | 0.60 | 0.81 |
| 25 | 2.33 | O 60% | 1.22 | 1.40 | 1.57 | 1.39 |
| 26 | 2.36 | O 67% | 1.73 | 2.03 | 0.15 | 1.31 |
| 27 | 2.46 | O 76% | 1.34 | 1.89 | 1.10 | 1.44 |
| 28 | 2.49 | O 68% | 2.94 | 1.63 | 1.05 | 1.87 |
| 29 | 2.58 | O 67% | 1.52 | 1.16 | 1.47 | 1.38 |
| 30 | 2.66 | O 68% | 2.17 | 1.90 | 1.64 | 1.90 |
| 31 | 2.75 | O 72% | 1.20 | 1.09 | 0.98 | 1.09 |
| 32 | 2.80 | O 69% | 1.69 | 0.79 | 1.26 | 1.25 |
| 33 | 2.86 | O 74% | 1.79 | 2.01 | 0.33 | 1.37 |
| 34 | 2.92 | O 72% | 3.09 | 2.10 | 1.66 | 2.28 |
| 35 | 2.96 | O 64% | 1.98 | 2.00 | 2.05 | 2.01 |
| 36 | 2.97 | O 68% | 1.43 | 1.49 | 1.22 | 1.38 |
| 37 | 3.07 | O 80% | 1.16 | 0.96 | 0.97 | 1.03 |
| 38 | 3.10 | O 70% | 1.30 | 1.52 | 1.54 | 1.46 |
| 39 | 3.21 | O 68% | 1.77 | 1.58 | 1.10 | 1.48 |
| 40 | 3.21 | O 78% | 1.88 | 1.91 | 1.10 | 1.63 |
| 41 | 3.31 | O 78% | 1.36 | 0.83 | 0.68 | 0.96 |
| 42 | 3.35 | O 68% | 0.77 | 2.20 | 1.45 | 1.47 |
| 43 | 3.36 | O 71% | 1.28 | 0.96 | 0.99 | 1.08 |
| 44 | 3.47 | O 75% | 1.27 | 1.42 | 1.04 | 1.24 |
| 45 | 3.50 | O 67% | 1.69 | 1.42 | 1.55 | 1.55 |
| 46 | 3.55 | O 72% | 1.16 | 0.90 | 1.24 | 1.10 |
| 47 | 3.60 | O 73% | 2.01 | 1.32 | 1.76 | 1.70 |
| 48 | 3.61 | O 70% | 1.00 | 0.93 | 1.21 | 1.05 |
| 49 | 3.67 | O 60% | 1.56 | 1.35 | 1.52 | 1.48 |
| 50 | 3.77 | O 80% | 1.70 | 1.66 | 1.32 | 1.56 |
| 51 | 3.82 | O 73% | 1.61 | 1.77 | 1.03 | 1.47 |
| 52 | 3.83 | O 56% | 1.55 | 2.02 | 1.93 | 1.84 |
| 53 | 3.92 | O 62% | 1.77 | 1.12 | 2.14 | 1.68 |
| 54 | 3.94 | O 72% | 1.17 | 1.08 | 1.21 | 1.15 |
| 55 | 4.00 | O 72% | 1.57 | 1.91 | 0.81 | 1.43 |
| 56 | 4.01 | O 73% | 0.88 | 0.85 | 1.25 | 0.99 |
| 57 | 4.06 | O 69% | 1.83 | 1.49 | 1.90 | 1.74 |
| 58 | 4.17 | O 70% | 0.89 | 1.38 | 1.42 | 1.23 |
| 59 | 4.21 | O 70% | 1.83 | 1.09 | 1.68 | 1.54 |
| 60 | 4.26 | O 80% | 1.59 | 1.33 | 1.92 | 1.61 |
| 61 | 4.36 | O 81% | 1.69 | 1.12 | 1.69 | 1.50 |
| 62 | 4.36 | O 79% | 1.69 | 1.12 | 1.69 | 1.50 |
| 63 | 4.42 | O 77% | 2.10 | 1.65 | 1.96 | 1.90 |
| 64 | 4.46 | O 65% | 1.41 | 1.06 | 1.07 | 1.18 |
| 65 | 4.52 | O 79% | 1.28 | 1.22 | 1.42 | 1.31 |
| 66 | 4.62 | O 63% | 2.26 | 1.70 | 2.18 | 2.05 |
| 67 | 4.68 | O 61% | 1.76 | 1.32 | 1.51 | 1.53 |
| 68 | 4.73 | O 70% | 0.93 | 1.11 | 1.09 | 1.04 |
| 69 | 4.79 | O 72% | 1.84 | 1.22 | 1.28 | 1.45 |
| 70 | 4.83 | O 67% | 2.11 | 1.89 | 1.25 | 1.75 |
| 71 | 4.85 | O 56% | 1.16 | 1.43 | 1.05 | 1.21 |
| 72 | 5.00 | O 77% | 1.03 | 1.20 | 1.38 | 1.20 |
| 73 | 5.03 | O 62% | 1.77 | 1.41 | 1.41 | 1.53 |
| 74 | 5.08 | O 69% | 0.91 | 1.20 | 1.50 | 1.20 |
| 75 | 5.16 | O 80% | 1.37 | 1.16 | 1.48 | 1.34 |
| 76 | 5.20 | O 75% | 1.44 | 0.95 | 1.56 | 1.32 |
| 77 | 5.28 | Na 48% | 1.72 | 1.36 | 1.35 | 1.47 |
| 78 | 5.30 | O 49% | 1.50 | 1.60 | 1.28 | 1.46 |
| 79 | 5.43 | O 76% | 1.43 | 1.06 | 1.01 | 1.16 |
| 80 | 5.51 | Na 54% | 1.36 | 1.08 | 1.60 | 1.35 |
| 81 | 5.54 | O 71% | 1.29 | 0.98 | 1.29 | 1.19 |
| 82 | 5.64 | O 68% | 0.89 | 1.27 | 1.52 | 1.23 |
| 83 | 5.72 | O 68% | 1.36 | 0.80 | 0.80 | 0.99 |
| 84 | 5.76 | O 60% | 1.52 | 0.86 | 1.22 | 1.20 |
| 85 | 5.80 | O 83% | 1.29 | 1.27 | 1.36 | 1.31 |
| 86 | 5.95 | O 80% | 1.42 | 1.40 | 1.07 | 1.30 |
| 87 | 5.98 | O 73% | 1.00 | 1.17 | 1.76 | 1.31 |
| 88 | 6.10 | O 61% | 1.53 | 1.37 | 1.55 | 1.48 |
| 89 | 6.27 | O 71% | 1.40 | 1.35 | 1.24 | 1.33 |
| 90 | 6.28 | O 59% | 1.64 | 1.25 | 1.06 | 1.31 |
| 91 | 6.51 | Na 51% | 0.45 | 0.63 | 1.14 | 0.74 |
| 92 | 6.64 | O 56% | 1.42 | 1.82 | 0.82 | 1.35 |
| 93 | 6.69 | O 70% | 1.12 | 1.99 | 0.79 | 1.30 |
| 94 | 6.93 | O 47% | 1.76 | 2.69 | 0.86 | 1.77 |
| 95 | 7.21 | Na 47% | 1.03 | 1.31 | 1.11 | 1.15 |
| 96 | 7.52 | O 59% | 0.95 | 0.89 | 1.02 | 0.95 |
| 97 | 7.67 | O 63% | 1.46 | 1.12 | 1.18 | 1.25 |
| 98 | 7.72 | O 67% | 0.34 | 0.21 | 0.36 | 0.30 |
| 99 | 7.81 | O 48% | 0.85 | 0.50 | 0.60 | 0.65 |
| 100 | 7.98 | O 57% | 1.96 | 1.28 | 1.52 | 1.59 |
| 101 | 8.20 | O 67% | −0.13 | −0.74 | −0.45 | −0.44 |
| 102 | 8.30 | O 76% | 0.54 | −0.51 | −0.73 | −0.24 |
| 103 | 8.48 | O 73% | 0.87 | 0.13 | −0.68 | 0.11 |
| 104 | 9.24 | O 76% | −0.10 | 0.36 | −0.02 | 0.08 |
| 105 | 9.55 | O 78% | 0.58 | −0.20 | 0.36 | 0.25 |
| 106 | 12.47 | O 88% | 0.45 | 0.43 | −0.25 | 0.21 |
| 107 | 14.58 | H 73% | 0.50 | 0.08 | 1.83 | 0.80 |
| 108 | 14.87 | O 74% | 0.24 | 0.00 | 0.26 | 0.17 |
| 109 | 16.96 | O 88% | 0.33 | −0.05 | 0.16 | 0.15 |
| 110 | 21.40 | O 94% | 0.05 | 0.03 | 0.07 | 0.05 |
| 111 | 21.45 | O 95% | −0.03 | −0.08 | −0.01 | −0.04 |
| 112 | 21.53 | O 94% | 0.05 | 0.02 | 0.06 | 0.04 |
| 113 | 21.57 | O 94% | 0.08 | 0.02 | 0.08 | 0.06 |
| 114 | 21.65 | O 93% | 0.02 | 0.02 | 0.00 | 0.01 |
| 115 | 21.65 | O 94% | 0.02 | 0.02 | 0.00 | 0.01 |
| 116 | 21.71 | O 94% | 0.04 | 0.08 | 0.04 | 0.05 |
| 117 | 21.75 | O 94% | 0.04 | 0.06 | 0.06 | 0.05 |
| 118 | 21.79 | O 94% | 0.08 | 0.06 | 0.15 | 0.10 |
| 119 | 21.84 | O 94% | 0.09 | 0.08 | 0.16 | 0.11 |
| 120 | 21.84 | O 94% | 0.09 | 0.08 | 0.16 | 0.11 |
| 121 | 21.89 | O 94% | 0.09 | 0.09 | 0.17 | 0.11 |
| 122 | 22.17 | O 94% | 0.17 | 0.11 | 0.11 | 0.13 |
| 123 | 22.42 | O 93% | −0.02 | 0.10 | 0.08 | 0.05 |
| 124 | 22.47 | O 94% | 0.16 | 0.05 | 0.02 | 0.08 |
| 125 | 22.48 | O 94% | 0.08 | 0.08 | 0.07 | 0.07 |
| 126 | 22.67 | O 92% | 0.05 | 0.09 | 0.03 | 0.05 |
| 127 | 22.76 | O 93% | 0.18 | 0.14 | 0.22 | 0.18 |
| 128 | 22.82 | O 93% | 0.10 | 0.09 | 0.04 | 0.08 |
| 129 | 22.92 | O 93% | 0.09 | 0.07 | 0.07 | 0.08 |
| 130 | 23.11 | O 92% | 0.14 | 0.15 | 0.15 | 0.15 |
| 131 | 23.15 | O 93% | 0.23 | 0.06 | 0.02 | 0.10 |
| 132 | 23.19 | O 91% | −0.04 | 0.00 | 0.01 | −0.01 |
| 133 | 23.46 | O 94% | 0.21 | −0.02 | 0.08 | 0.09 |
| 134 | 24.32 | N 77% | 0.03 | 0.06 | 0.07 | 0.05 |
| 135 | 24.34 | N 74% | 0.08 | 0.05 | 0.05 | 0.06 |
| 136 | 24.39 | N 75% | 0.08 | 0.08 | 0.01 | 0.06 |
| 137 | 24.45 | N 75% | 0.02 | 0.08 | 0.07 | 0.06 |
| 138 | 24.72 | N 76% | 0.01 | 0.03 | 0.02 | 0.02 |
| 139 | 24.72 | N 76% | 0.02 | 0.04 | 0.03 | 0.03 |
| 140 | 24.82 | N 76% | 0.04 | 0.01 | 0.00 | 0.02 |
| 141 | 24.86 | N 77% | 0.03 | −0.01 | 0.01 | 0.01 |
| 142 | 24.92 | N 77% | 0.07 | −0.02 | 0.03 | 0.03 |
| 143 | 25.03 | N 76% | −0.02 | 0.01 | 0.03 | 0.01 |
| 144 | 25.17 | N 76% | 0.03 | 0.01 | 0.04 | 0.03 |
| 145 | 25.20 | N 76% | 0.02 | 0.00 | 0.01 | 0.01 |
| 146 | 27.29 | H 94% | 0.84 | −0.14 | −0.12 | 0.19 |
| 147 | 30.19 | H 91% | −0.19 | 0.00 | 0.54 | 0.12 |
| 148 | 31.22 | O 89% | 0.11 | 0.31 | 0.32 | 0.25 |
| 149 | 31.55 | O 91% | 0.17 | 0.36 | 0.23 | 0.25 |
| 150 | 31.72 | O 91% | 0.36 | 0.34 | 0.27 | 0.32 |
| 151 | 31.81 | O 90% | 0.38 | 0.34 | 0.32 | 0.35 |
| 152 | 32.11 | O 96% | 0.14 | 0.23 | 0.16 | 0.17 |
| 153 | 32.20 | O 99% | 0.06 | 0.10 | 0.03 | 0.06 |
| 154 | 32.25 | O 98% | 0.11 | 0.10 | 0.04 | 0.08 |
| 155 | 32.33 | O 98% | 0.12 | 0.07 | 0.11 | 0.10 |
| 156 | 32.43 | O 99% | 0.05 | 0.09 | 0.07 | 0.07 |
| 157 | 32.46 | O 99% | 0.05 | 0.02 | 0.03 | 0.04 |
| 158 | 32.48 | O 99% | 0.05 | 0.03 | 0.06 | 0.05 |
| 159 | 32.63 | O 100% | 0.09 | 0.04 | 0.07 | 0.07 |
| 160 | 34.14 | H 92% | −0.23 | −0.27 | −0.04 | −0.18 |
| 161 | 39.47 | N 64% | 0.16 | 0.01 | 0.07 | 0.08 |
| 162 | 39.58 | N 65% | 0.14 | 0.14 | 0.09 | 0.12 |
| 163 | 39.94 | N 68% | 0.10 | 0.16 | 0.17 | 0.14 |
| 164 | 40.18 | N 66% | 0.15 | 0.12 | 0.14 | 0.13 |
| 165 | 40.24 | N 65% | 0.13 | 0.13 | 0.16 | 0.14 |
| 166 | 40.61 | N 70% | 0.15 | 0.13 | 0.02 | 0.10 |
| 167 | 40.92 | N 70% | 0.07 | 0.04 | 0.16 | 0.09 |
| 168 | 41.15 | N 70% | 0.10 | 0.04 | 0.10 | 0.08 |
| 169 | 41.30 | N 71% | 0.12 | 0.12 | 0.04 | 0.09 |
| 170 | 41.54 | N 70% | 0.09 | 0.02 | 0.10 | 0.07 |
| 171 | 41.84 | N 69% | 0.06 | 0.07 | 0.03 | 0.06 |
| 172 | 42.40 | N 70% | 0.12 | 0.00 | 0.10 | 0.07 |
| 173 | 43.48 | N 71% | 0.00 | 0.12 | 0.06 | 0.06 |
| 174 | 43.66 | N 71% | 0.03 | 0.04 | 0.05 | 0.04 |
| 175 | 43.86 | N 71% | 0.03 | 0.05 | 0.05 | 0.05 |
| 176 | 44.13 | N 70% | 0.10 | 0.12 | 0.08 | 0.10 |
| 177 | 44.29 | N 70% | 0.09 | 0.03 | 0.06 | 0.06 |
| 178 | 44.58 | N 70% | 0.20 | 0.05 | 0.19 | 0.15 |
| 179 | 44.73 | N 70% | 0.09 | 0.04 | 0.02 | 0.05 |
| 180 | 45.36 | N 70% | 0.03 | −0.02 | 0.05 | 0.02 |
| 181 | 45.85 | N 70% | −0.09 | −0.17 | −0.05 | −0.10 |
| 182 | 45.95 | N 70% | 0.03 | −0.04 | −0.11 | −0.04 |
| 183 | 46.27 | N 69% | 0.04 | −0.06 | −0.10 | −0.04 |
| 184 | 46.56 | N 70% | −0.04 | −0.16 | −0.08 | −0.09 |
| 185 | 102.10 | H 94% | −0.24 | 0.16 | 0.05 | −0.01 |
| 186 | 112.80 | H 94% | 0.04 | 0.05 | −0.11 | −0.01 |

Over the whole mesh, with the branches numbered by frequency at each wave vector:

| Branch | Range (THz) | Mean γ | Its standard deviation | Heat capacity at 300 K (k) | Mostly |
| --- | --- | --- | --- | --- | --- |
| 1 | 0.10i to 0.63 | 0.59 | 3.45 | 0.968 | O 43% |
| 2 | 0.18 to 0.77 | 1.55 | 1.31 | 0.999 | Hg 45% |
| 3 | 0.39 to 0.90 | 1.91 | 1.09 | 0.999 | Hg 49% |
| 4 | 0.66 to 0.97 | 1.90 | 0.66 | 0.998 | Hg 54% |
| 5 | 0.84 to 1.03 | 1.96 | 0.56 | 0.998 | Hg 54% |
| 6 | 0.96 to 1.09 | 1.68 | 0.63 | 0.998 | Hg 53% |
| 7 | 1.04 to 1.17 | 1.81 | 0.58 | 0.997 | Hg 58% |
| 8 | 1.10 to 1.23 | 1.68 | 0.52 | 0.997 | Hg 53% |
| 9 | 1.14 to 1.29 | 1.45 | 0.55 | 0.997 | Hg 56% |
| 10 | 1.23 to 1.37 | 1.48 | 0.44 | 0.996 | Hg 50% |
| 11 | 1.32 to 1.45 | 1.51 | 0.41 | 0.996 | Hg 48% |
| 12 | 1.40 to 1.51 | 1.72 | 0.54 | 0.995 | O 44% |
| 13 | 1.43 to 1.56 | 1.86 | 0.54 | 0.995 | O 45% |
| 14 | 1.52 to 1.63 | 1.76 | 0.35 | 0.995 | O 48% |
| 15 | 1.59 to 1.70 | 1.65 | 0.39 | 0.994 | O 53% |
| 16 | 1.65 to 1.78 | 1.58 | 0.36 | 0.994 | O 57% |
| 17 | 1.73 to 1.88 | 1.41 | 0.34 | 0.993 | O 62% |
| 18 | 1.81 to 1.93 | 1.39 | 0.40 | 0.993 | O 63% |
| 19 | 1.90 to 2.00 | 1.47 | 0.33 | 0.992 | O 62% |
| 20 | 1.97 to 2.09 | 1.54 | 0.35 | 0.991 | O 61% |
| 21 | 2.04 to 2.15 | 1.45 | 0.34 | 0.991 | O 62% |
| 22 | 2.11 to 2.20 | 1.47 | 0.36 | 0.990 | O 66% |
| 23 | 2.18 to 2.27 | 1.29 | 0.45 | 0.990 | O 65% |
| 24 | 2.24 to 2.31 | 1.33 | 0.34 | 0.989 | O 65% |
| 25 | 2.29 to 2.39 | 1.32 | 0.28 | 0.988 | O 67% |
| 26 | 2.35 to 2.45 | 1.37 | 0.30 | 0.988 | O 68% |
| 27 | 2.38 to 2.51 | 1.51 | 0.32 | 0.987 | O 69% |
| 28 | 2.47 to 2.59 | 1.50 | 0.30 | 0.987 | O 70% |
| 29 | 2.53 to 2.65 | 1.46 | 0.24 | 0.986 | O 71% |
| 30 | 2.59 to 2.69 | 1.46 | 0.21 | 0.985 | O 72% |
| 31 | 2.65 to 2.75 | 1.48 | 0.28 | 0.985 | O 72% |
| 32 | 2.72 to 2.82 | 1.39 | 0.21 | 0.984 | O 73% |
| 33 | 2.78 to 2.88 | 1.40 | 0.22 | 0.983 | O 72% |
| 34 | 2.83 to 2.93 | 1.40 | 0.23 | 0.982 | O 72% |
| 35 | 2.90 to 2.99 | 1.38 | 0.22 | 0.982 | O 71% |
| 36 | 2.95 to 3.06 | 1.42 | 0.20 | 0.981 | O 71% |
| 37 | 3.01 to 3.10 | 1.45 | 0.23 | 0.980 | O 72% |
| 38 | 3.04 to 3.16 | 1.47 | 0.26 | 0.980 | O 69% |
| 39 | 3.13 to 3.23 | 1.51 | 0.23 | 0.979 | O 69% |
| 40 | 3.19 to 3.29 | 1.45 | 0.22 | 0.978 | O 71% |
| 41 | 3.24 to 3.32 | 1.46 | 0.27 | 0.977 | O 72% |
| 42 | 3.30 to 3.39 | 1.38 | 0.17 | 0.977 | O 71% |
| 43 | 3.35 to 3.44 | 1.37 | 0.17 | 0.976 | O 71% |
| 44 | 3.37 to 3.47 | 1.42 | 0.20 | 0.975 | O 71% |
| 45 | 3.43 to 3.53 | 1.48 | 0.20 | 0.975 | O 72% |
| 46 | 3.48 to 3.58 | 1.44 | 0.22 | 0.974 | O 70% |
| 47 | 3.55 to 3.64 | 1.40 | 0.24 | 0.973 | O 71% |
| 48 | 3.60 to 3.68 | 1.35 | 0.22 | 0.972 | O 71% |
| 49 | 3.64 to 3.72 | 1.41 | 0.21 | 0.972 | O 70% |
| 50 | 3.68 to 3.77 | 1.39 | 0.18 | 0.971 | O 71% |
| 51 | 3.74 to 3.82 | 1.41 | 0.21 | 0.970 | O 71% |
| 52 | 3.77 to 3.91 | 1.43 | 0.17 | 0.969 | O 73% |
| 53 | 3.84 to 3.96 | 1.33 | 0.15 | 0.968 | O 72% |
| 54 | 3.89 to 4.01 | 1.34 | 0.15 | 0.967 | O 72% |
| 55 | 3.94 to 4.06 | 1.36 | 0.21 | 0.967 | O 72% |
| 56 | 4.00 to 4.11 | 1.39 | 0.20 | 0.966 | O 73% |
| 57 | 4.08 to 4.16 | 1.35 | 0.17 | 0.965 | O 74% |
| 58 | 4.11 to 4.23 | 1.37 | 0.16 | 0.964 | O 73% |
| 59 | 4.18 to 4.28 | 1.41 | 0.19 | 0.963 | O 74% |
| 60 | 4.23 to 4.33 | 1.50 | 0.19 | 0.962 | O 73% |
| 61 | 4.29 to 4.41 | 1.53 | 0.20 | 0.961 | O 73% |
| 62 | 4.36 to 4.45 | 1.51 | 0.15 | 0.960 | O 73% |
| 63 | 4.40 to 4.50 | 1.57 | 0.20 | 0.959 | O 72% |
| 64 | 4.46 to 4.58 | 1.54 | 0.17 | 0.958 | O 72% |
| 65 | 4.49 to 4.61 | 1.62 | 0.16 | 0.957 | O 70% |
| 66 | 4.58 to 4.69 | 1.73 | 0.18 | 0.956 | O 67% |
| 67 | 4.62 to 4.73 | 1.57 | 0.23 | 0.955 | O 66% |
| 68 | 4.67 to 4.78 | 1.51 | 0.15 | 0.954 | O 67% |
| 69 | 4.75 to 4.87 | 1.53 | 0.18 | 0.952 | O 67% |
| 70 | 4.82 to 4.93 | 1.37 | 0.22 | 0.951 | O 67% |
| 71 | 4.86 to 4.98 | 1.30 | 0.21 | 0.950 | O 68% |
| 72 | 4.96 to 5.05 | 1.34 | 0.16 | 0.948 | O 70% |
| 73 | 5.01 to 5.11 | 1.27 | 0.19 | 0.947 | O 71% |
| 74 | 5.08 to 5.19 | 1.19 | 0.15 | 0.946 | O 68% |
| 75 | 5.14 to 5.22 | 1.20 | 0.15 | 0.945 | O 70% |
| 76 | 5.19 to 5.31 | 1.23 | 0.16 | 0.943 | O 66% |
| 77 | 5.26 to 5.38 | 1.27 | 0.16 | 0.942 | O 64% |
| 78 | 5.32 to 5.43 | 1.24 | 0.18 | 0.941 | O 64% |
| 79 | 5.37 to 5.49 | 1.25 | 0.15 | 0.939 | O 65% |
| 80 | 5.47 to 5.56 | 1.32 | 0.18 | 0.938 | O 58% |
| 81 | 5.53 to 5.63 | 1.36 | 0.17 | 0.936 | O 64% |
| 82 | 5.59 to 5.75 | 1.35 | 0.13 | 0.934 | O 70% |
| 83 | 5.69 to 5.82 | 1.32 | 0.17 | 0.933 | O 69% |
| 84 | 5.76 to 5.87 | 1.27 | 0.15 | 0.931 | O 64% |
| 85 | 5.83 to 5.95 | 1.34 | 0.16 | 0.929 | O 70% |
| 86 | 5.90 to 6.03 | 1.43 | 0.10 | 0.928 | O 70% |
| 87 | 5.96 to 6.10 | 1.36 | 0.08 | 0.926 | O 67% |
| 88 | 6.07 to 6.30 | 1.31 | 0.16 | 0.923 | O 66% |
| 89 | 6.20 to 6.35 | 1.29 | 0.21 | 0.920 | O 62% |
| 90 | 6.26 to 6.42 | 1.17 | 0.26 | 0.919 | O 59% |
| 91 | 6.36 to 6.58 | 0.85 | 0.22 | 0.915 | O 52% |
| 92 | 6.56 to 6.67 | 1.42 | 0.09 | 0.912 | O 79% |
| 93 | 6.69 to 6.85 | 1.05 | 0.07 | 0.908 | O 48% |
| 94 | 6.93 to 7.08 | 1.57 | 0.12 | 0.902 | O 47% |
| 95 | 7.21 to 7.36 | 1.19 | 0.10 | 0.894 | Na 47% |
| 96 | 7.48 to 7.59 | 1.15 | 0.20 | 0.887 | O 53% |
| 97 | 7.63 to 7.75 | 0.78 | 0.44 | 0.883 | O 67% |
| 98 | 7.71 to 7.83 | 0.63 | 0.38 | 0.880 | O 61% |
| 99 | 7.81 to 7.92 | 0.73 | 0.23 | 0.878 | O 48% |
| 100 | 7.95 to 8.11 | 1.35 | 0.21 | 0.874 | O 56% |
| 101 | 8.17 to 8.29 | −0.32 | 0.11 | 0.867 | O 65% |
| 102 | 8.30 to 8.49 | −0.06 | 0.20 | 0.863 | O 74% |
| 103 | 8.48 to 8.57 | 0.08 | 0.16 | 0.859 | O 73% |
| 104 | 9.18 to 9.25 | 0.05 | 0.02 | 0.837 | O 77% |
| 105 | 9.55 to 9.61 | 0.25 | 0.01 | 0.825 | O 78% |
| 106 | 12.47 to 12.51 | 0.21 | 0.01 | 0.725 | O 88% |
| 107 | 14.50 to 14.73 | 0.99 | 0.06 | 0.648 | H 83% |
| 108 | 14.83 to 14.95 | 0.05 | 0.04 | 0.637 | O 84% |
| 109 | 16.95 to 17.01 | 0.14 | 0.00 | 0.560 | O 88% |
| 110 | 21.40 to 21.40 | 0.05 | 0.00 | 0.408 | O 94% |
| 111 | 21.45 to 21.46 | −0.05 | 0.00 | 0.407 | O 95% |
| 112 | 21.53 to 21.53 | 0.04 | 0.00 | 0.404 | O 94% |
| 113 | 21.57 to 21.57 | 0.06 | 0.00 | 0.403 | O 94% |
| 114 | 21.65 to 21.65 | 0.02 | 0.01 | 0.400 | O 94% |
| 115 | 21.65 to 21.66 | 0.01 | 0.01 | 0.400 | O 94% |
| 116 | 21.71 to 21.72 | 0.05 | 0.00 | 0.398 | O 94% |
| 117 | 21.73 to 21.75 | 0.06 | 0.00 | 0.398 | O 94% |
| 118 | 21.79 to 21.80 | 0.10 | 0.00 | 0.396 | O 94% |
| 119 | 21.84 to 21.85 | 0.09 | 0.02 | 0.394 | O 94% |
| 120 | 21.84 to 21.86 | 0.13 | 0.02 | 0.394 | O 94% |
| 121 | 21.89 to 21.89 | 0.11 | 0.00 | 0.393 | O 94% |
| 122 | 22.17 to 22.17 | 0.13 | 0.00 | 0.384 | O 94% |
| 123 | 22.41 to 22.42 | 0.06 | 0.00 | 0.377 | O 93% |
| 124 | 22.47 to 22.48 | 0.07 | 0.00 | 0.375 | O 94% |
| 125 | 22.48 to 22.49 | 0.07 | 0.00 | 0.375 | O 94% |
| 126 | 22.66 to 22.67 | 0.05 | 0.00 | 0.369 | O 93% |
| 127 | 22.75 to 22.76 | 0.18 | 0.00 | 0.367 | O 93% |
| 128 | 22.82 to 22.83 | 0.08 | 0.00 | 0.365 | O 93% |
| 129 | 22.90 to 22.92 | 0.08 | 0.00 | 0.362 | O 93% |
| 130 | 23.10 to 23.11 | 0.14 | 0.01 | 0.357 | O 92% |
| 131 | 23.15 to 23.16 | 0.11 | 0.00 | 0.355 | O 93% |
| 132 | 23.19 to 23.20 | 0.00 | 0.01 | 0.354 | O 91% |
| 133 | 23.46 to 23.48 | 0.09 | 0.00 | 0.346 | O 94% |
| 134 | 24.32 to 24.33 | 0.05 | 0.00 | 0.322 | N 77% |
| 135 | 24.34 to 24.35 | 0.06 | 0.00 | 0.322 | N 75% |
| 136 | 24.39 to 24.40 | 0.06 | 0.00 | 0.320 | N 75% |
| 137 | 24.45 to 24.47 | 0.06 | 0.00 | 0.318 | N 75% |
| 138 | 24.72 to 24.72 | 0.01 | 0.01 | 0.312 | N 76% |
| 139 | 24.72 to 24.74 | 0.04 | 0.01 | 0.311 | N 75% |
| 140 | 24.82 to 24.83 | 0.02 | 0.00 | 0.309 | N 76% |
| 141 | 24.86 to 24.87 | 0.01 | 0.00 | 0.308 | N 77% |
| 142 | 24.92 to 24.94 | 0.03 | 0.00 | 0.306 | N 77% |
| 143 | 25.03 to 25.04 | 0.01 | 0.00 | 0.303 | N 76% |
| 144 | 25.17 to 25.18 | 0.02 | 0.00 | 0.300 | N 76% |
| 145 | 25.19 to 25.21 | 0.01 | 0.00 | 0.299 | N 76% |
| 146 | 27.25 to 27.35 | 0.20 | 0.01 | 0.248 | H 93% |
| 147 | 30.19 to 30.21 | 0.13 | 0.01 | 0.189 | H 91% |
| 148 | 31.20 to 31.28 | 0.25 | 0.00 | 0.171 | O 89% |
| 149 | 31.55 to 31.59 | 0.25 | 0.00 | 0.165 | O 91% |
| 150 | 31.71 to 31.74 | 0.32 | 0.01 | 0.163 | O 91% |
| 151 | 31.80 to 31.88 | 0.34 | 0.00 | 0.161 | O 91% |
| 152 | 32.11 to 32.14 | 0.17 | 0.00 | 0.157 | O 96% |
| 153 | 32.19 to 32.20 | 0.06 | 0.00 | 0.156 | O 99% |
| 154 | 32.25 to 32.26 | 0.08 | 0.00 | 0.155 | O 98% |
| 155 | 32.33 to 32.35 | 0.10 | 0.00 | 0.153 | O 98% |
| 156 | 32.43 to 32.44 | 0.06 | 0.00 | 0.152 | O 99% |
| 157 | 32.46 to 32.47 | 0.04 | 0.01 | 0.151 | O 99% |
| 158 | 32.47 to 32.48 | 0.05 | 0.00 | 0.151 | O 99% |
| 159 | 32.63 to 32.64 | 0.07 | 0.00 | 0.149 | O 100% |
| 160 | 34.12 to 34.15 | −0.17 | 0.00 | 0.128 | H 92% |
| 161 | 39.34 to 39.55 | 0.10 | 0.01 | 0.073 | N 65% |
| 162 | 39.48 to 39.83 | 0.09 | 0.02 | 0.071 | N 64% |
| 163 | 39.95 to 40.21 | 0.13 | 0.01 | 0.068 | N 67% |
| 164 | 40.13 to 40.41 | 0.13 | 0.02 | 0.067 | N 66% |
| 165 | 40.23 to 40.50 | 0.14 | 0.01 | 0.065 | N 66% |
| 166 | 40.63 to 40.79 | 0.12 | 0.01 | 0.063 | N 69% |
| 167 | 40.80 to 41.06 | 0.08 | 0.01 | 0.062 | N 70% |
| 168 | 41.11 to 41.37 | 0.09 | 0.02 | 0.059 | N 70% |
| 169 | 41.32 to 41.64 | 0.09 | 0.02 | 0.058 | N 70% |
| 170 | 41.56 to 41.80 | 0.06 | 0.02 | 0.057 | N 70% |
| 171 | 41.81 to 42.10 | 0.07 | 0.03 | 0.055 | N 70% |
| 172 | 42.31 to 42.53 | 0.09 | 0.01 | 0.052 | N 71% |
| 173 | 43.48 to 43.64 | 0.05 | 0.01 | 0.046 | N 71% |
| 174 | 43.64 to 43.76 | 0.04 | 0.01 | 0.045 | N 71% |
| 175 | 43.78 to 44.01 | 0.06 | 0.01 | 0.044 | N 71% |
| 176 | 44.02 to 44.40 | 0.08 | 0.02 | 0.043 | N 70% |
| 177 | 44.18 to 44.58 | 0.07 | 0.03 | 0.042 | N 70% |
| 178 | 44.59 to 44.80 | 0.12 | 0.03 | 0.040 | N 70% |
| 179 | 44.73 to 45.16 | 0.08 | 0.03 | 0.039 | N 70% |
| 180 | 45.35 to 45.54 | −0.01 | 0.03 | 0.037 | N 70% |
| 181 | 45.55 to 45.95 | −0.06 | 0.03 | 0.036 | N 70% |
| 182 | 45.97 to 46.28 | −0.07 | 0.01 | 0.034 | N 70% |
| 183 | 46.28 to 46.48 | −0.04 | 0.01 | 0.033 | N 69% |
| 184 | 46.49 to 46.88 | −0.07 | 0.01 | 0.032 | N 69% |
| 185 | 102.10 to 102.27 | −0.01 | 0.00 | 0.000 | H 94% |
| 186 | 112.80 to 112.82 | −0.01 | 0.00 | 0.000 | H 94% |

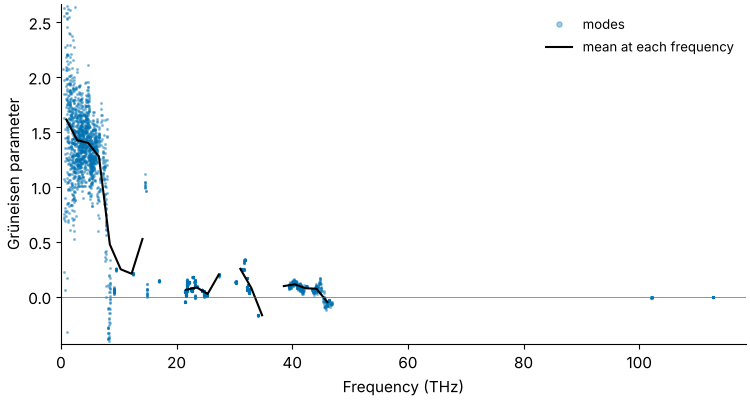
The volume Grüneisen parameters of 2,500 modes of S46 picked at random from the mesh, of which 15 lie outside the plot. A positive one softens as the crystal swells. Modes with a negative one hold 2.6% of the heat capacity at 300 K.

#### Expansion to first order

Warming at a fixed cell builds up a thermal pressure, positive in compression, whose slope with temperature is Σ c·γᵢ/V over the modes, where c is a mode's heat capacity. Letting the cell yield turns that into α = S·Σ c·γ/V. At 300 K, Cv = 1.9289 k per atom and V = 12.615 Å³ per atom, so Cv/V = 2.1111 MPa/K.

| Direction | γ, weighted by heat capacity | Thermal pressure's slope (MPa/K) | α (10⁻⁶/K) |
| --- | --- | --- | --- |
| xx | 1.291 | 2.725 | 36.68 |
| yy | 1.278 | 2.699 | 67.63 |
| zz | 0.883 | 1.864 | 8.96 |
| yz | −0.051 | −0.107 | −39.21 |
| xz | −0.049 | −0.104 | −14.74 |
| xy | 0.164 | 0.347 | 47.89 |

The first three add up to a volume coefficient of 113.3×10⁻⁶/K, and the shears are engineering strains. The tensor's principal values are 3.0, 24.0, 86.2×10⁻⁶/K. Zero-point motion alone swells the static cell by 1.40% in volume. The heat capacity at constant pressure adds T·V·α·C·α, which is 0.0881 k per atom at 300 K.

| T (K) | γ = αBV/Cv | α along a (10⁻⁶/K) | along b | along c | α volume | Volume over the static one (%) | Cp (J/(K mol of atoms)) |
| --- | --- | --- | --- | --- | --- | --- | --- |
| 30 | 1.505 | 10.88 | 33.51 | −15.68 | 27.89 | 1.430 | 2.921 |
| 40 | 1.462 | 15.04 | 39.65 | −13.48 | 40.48 | 1.465 | 4.368 |
| 50 | 1.434 | 18.60 | 44.61 | −10.46 | 52.08 | 1.511 | 5.737 |
| 75 | 1.388 | 24.99 | 53.23 | −3.44 | 74.18 | 1.671 | 8.478 |
| 100 | 1.355 | 28.90 | 58.23 | 1.20 | 87.74 | 1.875 | 10.318 |
| 125 | 1.327 | 31.37 | 61.18 | 4.09 | 96.07 | 2.105 | 11.588 |
| 150 | 1.299 | 33.00 | 62.99 | 6.00 | 101.42 | 2.353 | 12.554 |
| 200 | 1.235 | 34.94 | 64.94 | 8.34 | 107.65 | 2.877 | 14.117 |
| 250 | 1.169 | 36.02 | 65.90 | 9.75 | 111.08 | 3.425 | 15.497 |
| 300 | 1.108 | 36.70 | 66.45 | 10.71 | 113.27 | 3.986 | 16.771 |
| 350 | 1.055 | 37.17 | 66.80 | 11.43 | 114.79 | 4.556 | 17.936 |

Under 30 K the mesh is too coarse for the few modes that count. By 400 K the strain from warming has passed 1.7% in the mean or 3% in one direction, and a theory of first order gives no value.

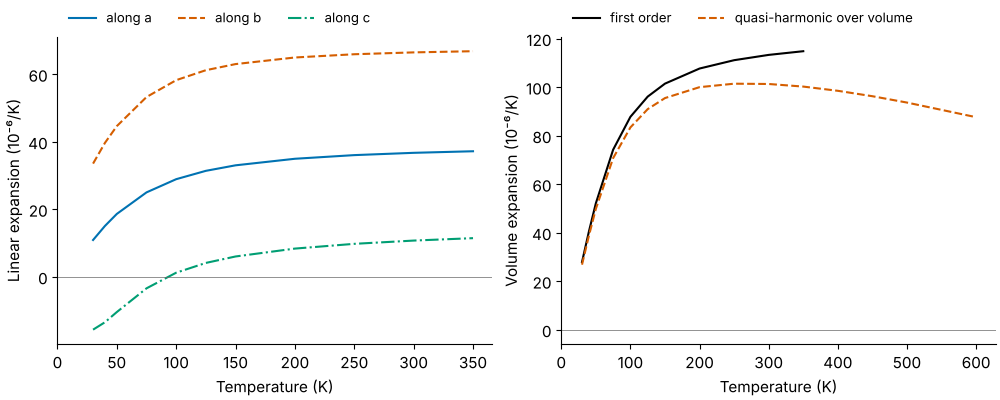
The coefficients of thermal expansion of S46, along the conventional cell's axes to first order (left) and of its volume (right). The first-order curves end before the strain from warming passes 1.7% in the mean or 3% in one direction. The quasi-harmonic curve ends where its least free energy leaves the volumes in the fit, or at 1,000 K.

#### The quasi-harmonic approximation over volume

At each of these volumes the cell's shape and the atoms were relaxed in the static potential, and the phonons were calculated again. Energies are in meV per atom, the static one being measured from the static minimum.

| Change (%) | Volume (Å³/atom) | Static energy | Static pressure (GPa) | Lowest mode (THz) | Mean (THz) | Phonons' free energy at 0 K | 300 K | 600 K | 900 K | In the fit |
| --- | --- | --- | --- | --- | --- | --- | --- | --- | --- | --- |
| −3.5 | 12.173 | 1.05 | 0.796 | 0.10 | 16.484 | 102.26 | 64.00 | −28.47 | −153.56 | yes |
| −2.0 | 12.363 | 0.33 | 0.431 | 0.04 | 16.424 | 101.89 | 62.99 | −30.36 | −156.36 | yes |
| −1.0 | 12.489 | 0.08 | 0.209 | 0.05 | 16.385 | 101.65 | 62.25 | −31.74 | −158.40 | yes |
| 0.0 | 12.615 | 0.00 | 0.000 | 0.06i | 16.349 | 101.42 | 61.60 | −32.97 | −160.20 | yes |
| 1.0 | 12.741 | 0.08 | −0.200 | 0.03i | 16.314 | 101.20 | 61.04 | −34.01 | −161.75 | yes |
| 2.0 | 12.867 | 0.31 | −0.386 | 0.07i | 16.280 | 100.99 | 60.42 | −35.19 | −163.50 | yes |
| 3.5 | 13.056 | 0.92 | −0.646 | 0.09i | 16.232 | 100.70 | 59.56 | −36.79 | −165.86 | yes |
| 5.0 | 13.246 | 1.83 | −0.881 | 0.06 | 16.190 | 100.43 | 58.77 | −38.28 | −168.06 | yes |
| 7.0 | 13.498 | 3.24 | −1.036 | 0.04i | 16.154 | 100.21 | 58.00 | −39.76 | −170.25 | yes |
| 9.5 | 13.813 | 5.54 | −1.301 | 0.07i | 16.084 | 99.78 | 56.68 | −42.26 | −173.95 | no |

Modes that are imaginary or under 0.1 THz are left out of the sums, and take their entropy with them. So the fit uses the longest run of volumes round the static one in which a real lowest mode keeps a third of its frequency, the share that is left out changes by under 0.05%, the cell relaxed, and the results lie on smooth curves.

The static energy is fitted by a third-order Birch–Murnaghan curve, which gives the calculated pressures within 0.07 GPa, and the phonons' free energy by a parabola, which misses it at 300 K by at most 0.069 meV per atom. Their sum F is least at the equilibrium volume. There B = V·∂²F/∂V², α = (∂s/∂V)/B with s the entropy, and Cp = Cv + T·V·B·α².

| T (K) | Volume (Å³/atom) | B (GPa) | α volume (10⁻⁶/K) | The same to first order | Cp (J/(K mol of atoms)) |
| --- | --- | --- | --- | --- | --- |
| 0 | 12.7735 | 20.1 | 0.0 | 0.0 | 0.000 |
| 50 | 12.7874 | 20.0 | 49.8 | 52.1 | 5.834 |
| 75 | 12.8069 | 19.9 | 70.7 | 74.2 | 8.565 |
| 100 | 12.8317 | 19.7 | 83.4 | 87.7 | 10.374 |
| 125 | 12.8599 | 19.5 | 90.9 | 96.1 | 11.609 |
| 150 | 12.8897 | 19.4 | 95.5 | 101.4 | 12.541 |
| 200 | 12.9533 | 19.1 | 100.0 | 107.6 | 14.036 |
| 250 | 13.0185 | 18.8 | 101.4 | 111.1 | 15.347 |
| 300 | 13.0847 | 18.6 | 101.3 | 113.3 | 16.545 |
| 350 | 13.1510 | 18.5 | 100.2 | 114.8 | 17.628 |
| 400 | 13.2165 | 18.3 | 98.5 | none | 18.587 |
| 450 | 13.2811 | 18.3 | 96.2 | none | 19.425 |
| 500 | 13.3440 | 18.2 | 93.6 | none | 20.148 |
| 600 | 13.4656 | 18.3 | 87.6 | none | 21.300 |

By 700 K the least free energy has left the volumes in the fit, and no value is given.

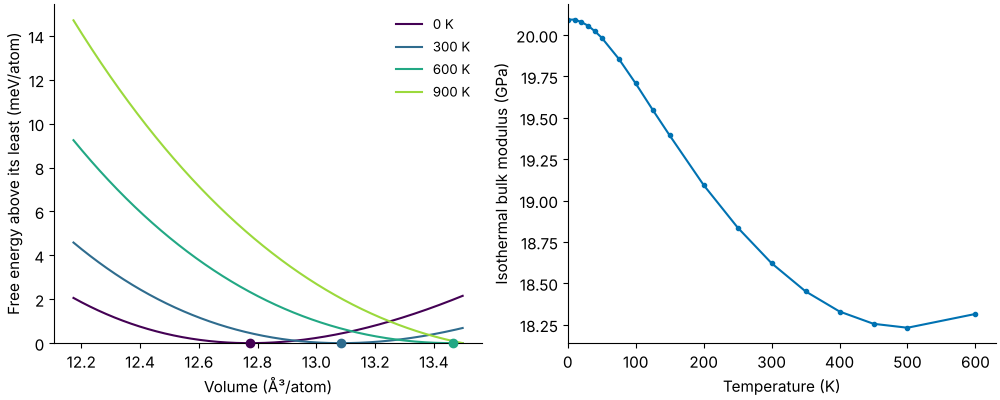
The fitted quasi-harmonic free energy of S46 against volume, each curve measured from its own lowest value, with a dot on each minimum that lies inside the range (left). The bulk modulus is the curvature at the minimum (right).

#### Error bars

The first-order calculation was repeated with a supercell of 1364 atoms, a mesh of 6×6×4 and strains of ±1.0%. Its lowest mode is 0.21i THz. At 300 K the two runs give the following.

| Run | α along a (10⁻⁶/K) | along b | along c | α volume | γ = αBV/Cv | Static B (GPa) | Cp (J/(K mol of atoms)) | Entropy (J/(K mol of atoms)) |
| --- | --- | --- | --- | --- | --- | --- | --- | --- |
| Main | 36.70 | 66.45 | 10.71 | 113.27 | 1.11 | 20.65 | 16.77 | 23.58 |
| Repeated | 41.08 | 54.91 | 12.58 | 110.85 | 1.08 | 20.65 | 16.73 | 23.57 |

The fit over volume was repeated without an outer volume.

| Fit | B (GPa) | α volume (10⁻⁶/K) |
| --- | --- | --- |
| All volumes | 18.62 | 101.27 |
| Without the smallest | 18.81 | 100.24 |
| Without the largest | 20.15 | 97.39 |

| Value | Source | Arithmetic | Change |
| --- | --- | --- | --- |
| Volume expansion, first order (10⁻⁶/K) | supercell, mesh and strain | 110.85 − 113.27 | −2.42 |
| Volume expansion, first order (10⁻⁶/K) | the two theories | 101.27 − 113.27 | −12.00 |
| Volume expansion, quasi-harmonic over volume (10⁻⁶/K) | the two theories | 113.27 − 101.27 | 12.00 |
| Volume expansion, quasi-harmonic over volume (10⁻⁶/K) | the fit's range | 97.39 − 101.27 | −3.88 |
| Grüneisen parameter, αBV/Cv | supercell, mesh and strain | 1.08 − 1.11 | −0.03 |
| Grüneisen parameter, αBV/Cv | the two theories | −12.00 × 0.0098, which is BV/Cv in 10⁶ K | −0.12 |
| Cp (J/(K mol of atoms)) | supercell, mesh and strain | 16.73 − 16.77 | −0.04 |
| Cp (J/(K mol of atoms)) | the expansion's bar | 2 × 12.24/113.27 × 0.73, which is Cp − Cv | 0.16 |
| Vibrational entropy (J/(K mol of atoms)) | supercell, mesh and strain | 23.57 − 23.58 | −0.01 |
| Static bulk modulus (GPa) | supercell, mesh and strain | 20.65 − 20.65 | 0.00 |
| Bulk modulus, quasi-harmonic over volume (GPa) | the fit's range | 20.15 − 18.62 | 1.53 |

A value's bar is the root of the sum of the squares of its changes, and at least one in the last place that is printed.

### The polymorph's values

| At 300 K | Value | Error bar | The bar covers |
| --- | --- | --- | --- |
| Volume expansion, first order (10⁻⁶/K) | 113.3 | ±12.2 | supercell, mesh and strain; the two theories |
| Volume expansion, quasi-harmonic over volume (10⁻⁶/K) | 101.3 | ±12.6 | the two theories; the fit's range |
| Grüneisen parameter, αBV/Cv | 1.11 | ±0.12 | supercell, mesh and strain; the two theories |
| Cp (J/(K mol of atoms)) | 16.77 | ±0.16 | supercell, mesh and strain; the expansion's bar |
| Vibrational entropy (J/(K mol of atoms)) | 23.58 | ±0.01 | supercell, mesh and strain |
| Static bulk modulus (GPa) | 20.6 | ±0.1 | supercell, mesh and strain |
| Bulk modulus, quasi-harmonic over volume (GPa) | 18.6 | ±1.5 | the fit's range |
| Cp (J/(g K)) | 0.605 | ±0.006 | supercell, mesh and strain; the expansion's bar |
| Debye temperature of the hot limit, from the mean square frequency (K) | 1472 | not calculated | nothing |

The linear expansion of S46 at 300 K, to first order and in 10⁻⁶/K, is:

| Run | Along a | Along b | Along c | Least principal value | Middle | Greatest |
| --- | --- | --- | --- | --- | --- | --- |
| Main | 36.7 | 66.5 | 10.7 | 3.0 | 24.0 | 86.2 |
| Repeated with other settings | 41.1 | 54.9 | 12.6 | −1.5 | 40.8 | 71.6 |

As a test, six supercells were drawn from the harmonic phonons' own distribution of displacements, with zero-point motion. This is the rms force that the harmonic constants miss in them, as a share of the whole, at the first of 100, 300 and 600 K where it passes 40%. The test's supercell is smaller than the phonons', and has harmonic constants of its own. A large share need not shift an element's mean frequency much.

| T (K) | All atoms of S46 | H | N | O | Na | Hg |
| --- | --- | --- | --- | --- | --- | --- |
| 100 | 30% | 63% | 22% | 34% | 34% | 25% |
| 300 | 53% | 62% | 31% | 63% | 67% | 51% |

No bar covers anharmonicity beyond the quasi-harmonic level or the functional's error. Over all directions, the two runs' linear expansions of S46 differ by up to 58.8 × 10⁻⁶/K, or 71% of the range of the main run's principal values, so the anisotropy isn't resolved. With the force constants interpolated between the supercell's own wave vectors, S46 has imaginary modes down to 0.23i THz, which are left out of any sum that meets them. At q = (1/2, 1/2, 1/2) in the conventional cell's reciprocal axes, interpolation gives 0.23i THz, and a supercell that holds that wave vector gives 0.12i THz. So the potential has a weak instability there, and values that hang on the lowest modes are unsure. In S46 53% of the rms force at 300 K isn't harmonic, so its values at that temperature and above are rough. For H in S46 63% of the rms force isn't harmonic at 100 K, so that element's motion is rough from there. No separate long-range electric term is added to the phonons, so the splitting of longitudinal from transverse optical modes is missing at Γ and rough near it. Values above room temperature assume that the phase survives.



## Inelastic neutron scattering of polymorph S46

The phonons here are calculated in the learned interatomic potential that was used for the structure search.

A neutron that creates a phonon loses that phonon's energy, so the scattering at each momentum transfer Q maps the spectrum. For one mode of angular frequency ω and eigenvector e, the strength is |Σ b·exp(−Q·U·Q/2)·(Q·e)/√m|²·(n + 1)·ħ/(2ω). Σ runs over the primitive cell's N atoms, b is the natural element's coherent scattering length in pymatgen's table, U the atom's mean square displacement, m its mass and n the mode's occupation. The dynamical matrix is taken at Q with the atoms' positions in its phases, so e already holds the phase factor through which the atoms interfere. S(Q, E) is the sum of the strengths in an energy bin, averaged over the directions of Q, and divided by N and by the bin's width. Modes under 0.1 THz are left out.

### Polymorph S46

The phonons are the learned potential's, from a supercell of 2976 atoms. In each of 40 shells of Q, 0.25 1/Å thick, 100 vectors were drawn at random. The table gives S(Q, E) in thousandths of fm² per meV and atom, averaged over ranges of Q in 1/Å. Empty rows are skipped. Below the optical modes the scattering comes from few of the vectors, and is the least sure. Warming fills the low modes, but its thermal factor also weakens every one-phonon line, so the warm spectrum can lie under the cold one at high energies.

| Energy (meV) | 20 K, Q 0 to 2 | 20 K, Q 2 to 4 | 20 K, Q 4 to 6 | 20 K, Q 6 to 8 | 20 K, Q 8 to 10 | 300 K, Q 2 to 10 |
| --- | --- | --- | --- | --- | --- | --- |
| 0.0 to 2.6 | 17.7 | 73.3 | 224.4 | 469.1 | 537.9 | 847.5 |
| 2.6 to 5.2 | 17.9 | 117.6 | 314.0 | 577.3 | 717.1 | 753.4 |
| 5.2 to 7.7 | 15.6 | 93.2 | 240.7 | 450.5 | 550.5 | 397.8 |
| 7.7 to 10.3 | 16.9 | 83.4 | 214.9 | 394.8 | 463.7 | 260.1 |
| 10.3 to 12.9 | 15.1 | 74.4 | 184.9 | 334.4 | 401.4 | 179.9 |
| 12.9 to 15.5 | 13.3 | 68.3 | 167.7 | 297.3 | 363.0 | 142.4 |
| 15.5 to 18.1 | 10.9 | 51.1 | 125.7 | 223.3 | 268.4 | 93.4 |
| 18.1 to 20.6 | 8.5 | 38.4 | 100.3 | 176.2 | 213.5 | 67.7 |
| 20.6 to 23.2 | 6.5 | 29.8 | 79.1 | 134.6 | 161.4 | 47.9 |
| 23.2 to 25.8 | 4.6 | 19.4 | 56.3 | 94.0 | 114.9 | 32.6 |
| 25.8 to 28.4 | 3.1 | 11.7 | 31.9 | 55.2 | 67.9 | 19.2 |
| 28.4 to 31.0 | 1.0 | 3.7 | 11.6 | 19.0 | 22.4 | 6.5 |
| 31.0 to 33.6 | 2.3 | 8.9 | 27.4 | 45.1 | 55.8 | 14.8 |
| 33.6 to 36.1 | 1.4 | 6.9 | 20.4 | 32.0 | 38.1 | 10.5 |
| 36.1 to 38.7 | 0.5 | 2.0 | 6.4 | 11.7 | 12.8 | 3.3 |
| 38.7 to 41.3 | 0.4 | 1.7 | 5.8 | 10.9 | 12.9 | 3.0 |
| 49.0 to 51.6 | 0.1 | 0.8 | 2.0 | 3.2 | 4.4 | 1.3 |
| 51.6 to 54.2 | 0.1 | 0.8 | 2.7 | 3.9 | 4.9 | 1.5 |
| 59.4 to 61.9 | 1.4 | 7.8 | 13.5 | 15.3 | 13.6 | 4.3 |
| 69.7 to 72.3 | 0.1 | 1.0 | 3.4 | 4.8 | 6.8 | 1.4 |
| 87.8 to 90.3 | 1.1 | 5.1 | 28.4 | 39.3 | 45.9 | 7.5 |
| 90.3 to 92.9 | 0.5 | 2.1 | 11.7 | 17.4 | 20.5 | 3.6 |
| 92.9 to 95.5 | 0.7 | 2.9 | 16.8 | 25.2 | 28.7 | 5.6 |
| 95.5 to 98.1 | 0.5 | 2.2 | 11.0 | 16.3 | 19.4 | 3.3 |
| 98.1 to 100.7 | 0.2 | 2.5 | 7.7 | 12.2 | 17.8 | 2.9 |
| 100.7 to 103.2 | 0.8 | 13.2 | 39.8 | 64.9 | 90.7 | 17.1 |
| 103.2 to 105.8 | 0.3 | 5.3 | 15.6 | 24.2 | 37.3 | 7.4 |
| 111.0 to 113.6 | 0.7 | 3.8 | 7.7 | 9.9 | 9.4 | 3.5 |
| 123.9 to 126.5 | 0.6 | 3.5 | 6.0 | 6.3 | 5.9 | 1.5 |
| 126.5 to 129.1 | 0.0 | 0.0 | 0.0 | 0.2 | 0.3 | 0.0 |
| 129.1 to 131.6 | 0.6 | 2.4 | 7.0 | 11.0 | 14.9 | 2.3 |
| 131.6 to 134.2 | 0.9 | 2.7 | 9.4 | 13.8 | 18.8 | 3.4 |
| 134.2 to 136.8 | 0.5 | 1.4 | 5.1 | 7.5 | 9.3 | 1.7 |
| 139.4 to 142.0 | 0.6 | 3.4 | 6.4 | 8.7 | 8.1 | 2.9 |
| 162.6 to 165.2 | 0.3 | 3.1 | 5.0 | 9.2 | 16.3 | 2.5 |
| 165.2 to 167.8 | 0.4 | 5.0 | 7.7 | 13.5 | 24.2 | 3.8 |
| 167.8 to 170.4 | 0.3 | 3.8 | 5.7 | 9.8 | 18.5 | 3.0 |
| 170.4 to 172.9 | 0.4 | 4.8 | 7.1 | 13.3 | 23.5 | 4.2 |
| 172.9 to 175.5 | 0.2 | 2.4 | 3.7 | 7.0 | 11.8 | 2.1 |
| 175.5 to 178.1 | 0.1 | 0.8 | 1.3 | 1.9 | 3.6 | 0.6 |
| 178.1 to 180.7 | 0.2 | 2.1 | 3.4 | 6.2 | 11.0 | 1.8 |
| 180.7 to 183.3 | 0.3 | 4.7 | 6.9 | 12.9 | 22.2 | 3.9 |
| 183.3 to 185.8 | 0.3 | 4.1 | 5.9 | 10.6 | 19.2 | 3.4 |
| 185.8 to 188.4 | 0.1 | 1.9 | 2.9 | 5.0 | 9.0 | 1.6 |
| 188.4 to 191.0 | 0.2 | 2.8 | 4.3 | 7.5 | 13.2 | 2.1 |
| 191.0 to 193.6 | 0.2 | 3.1 | 4.6 | 7.7 | 13.9 | 2.2 |
| 193.6 to 196.2 | 0.0 | 0.2 | 0.4 | 0.6 | 1.0 | 0.2 |
| 420.7 to 423.3 | 0.2 | 1.0 | 2.2 | 3.4 | 4.0 | 1.0 |
| 464.6 to 467.2 | 0.2 | 0.8 | 1.6 | 2.5 | 2.3 | 0.4 |

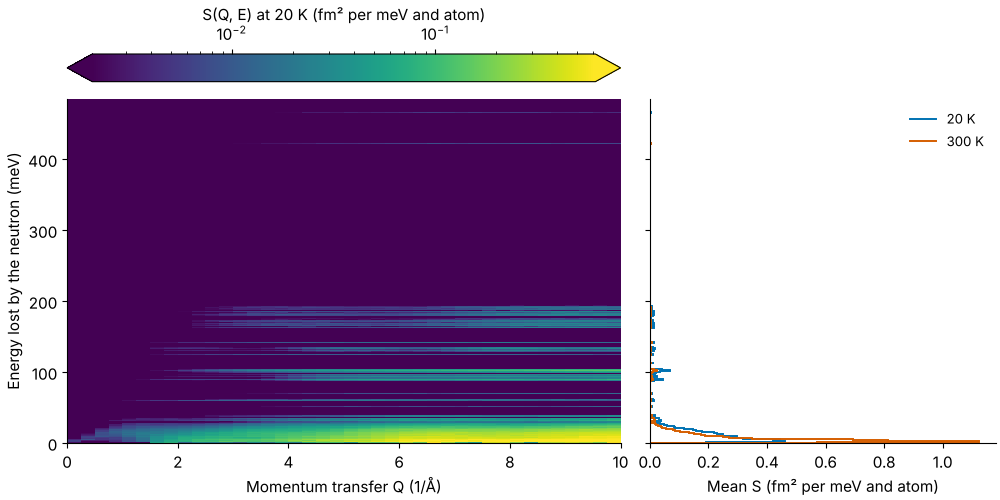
The coherent one-phonon scattering by a powder of S46 at 20 K (left, on a logarithmic scale), and its mean over Q from 2 to 10 1/Å at two temperatures (right). The speckle comes from sampling 100 vectors in each shell of Q.

These are the peaks of the mean spectrum at 20 K. A peak is a bin, 1.29 meV wide, that stands over three combined standard errors above the dip between it and any higher one. The search starts after the first bin that lies wholly above 0.1 THz, and at most the ten highest are listed. The spectrum is highest at 1.9 meV, with S = 0.4617 ±0.0095, but that bin doesn't pass this test, so the table omits it.

| Energy (meV) | THz | S (fm² per meV and atom) | Standard error of S over ten batches of directions |
| --- | --- | --- | --- |
| 31.6 | 7.65 | 0.0389 | ±0.0004 |
| 38.1 | 9.21 | 0.0164 | ±0.0002 |
| 60.0 | 14.51 | 0.0138 | ±0.0001 |
| 89.7 | 21.69 | 0.0451 | ±0.0003 |
| 93.6 | 22.62 | 0.0242 | ±0.0002 |
| 96.1 | 23.25 | 0.0184 | ±0.0002 |
| 102.6 | 24.81 | 0.0693 | ±0.0009 |
| 112.9 | 27.30 | 0.0154 | ±0.0003 |
| 133.6 | 32.30 | 0.0166 | ±0.0001 |
| 165.8 | 40.10 | 0.0147 | ±0.0003 |

### Limits

As a test, six supercells were drawn from the harmonic phonons' own distribution of displacements, with zero-point motion. This is the rms force that the harmonic constants miss in them, as a share of the whole, at the first of 100, 300 and 600 K where it passes 40%. The test's supercell is smaller than the phonons', and has harmonic constants of its own. A large share need not shift an element's mean frequency much.

| T (K) | All atoms of S46 | H | N | O | Na | Hg |
| --- | --- | --- | --- | --- | --- | --- |
| 100 | 30% | 63% | 22% | 34% | 34% | 25% |
| 300 | 53% | 62% | 31% | 63% | 67% | 51% |

The bars cover the sampling alone. Incoherent scattering, absorption, scattering by several phonons and the modes' widths are left out, as is which Q and E an instrument can reach. With the force constants interpolated between the supercell's own wave vectors, S46 has imaginary modes down to 0.23i THz, which are left out of any sum that meets them. At q = (1/2, 1/2, 1/2) in the conventional cell's reciprocal axes, interpolation gives 0.23i THz, and a supercell that holds that wave vector gives 0.12i THz. So the potential has a weak instability there, and values that hang on the lowest modes are unsure. In S46 53% of the rms force at 300 K isn't harmonic, so its values at that temperature and above are rough. For H in S46 63% of the rms force isn't harmonic at 100 K, so that element's motion is rough from there. No separate long-range electric term is added to the phonons, so the splitting of longitudinal from transverse optical modes is missing at Γ and rough near it. Neutrons are strongly absorbed by natural Hg, and that absorption is left out. Ordinary hydrogen scatters mostly incoherently, so a measured spectrum would follow its own motion instead.

## Powder patterns and thermal motion of polymorph S46

DFT here is VASP in r²SCAN+rVV10.

The phonons here are calculated in the learned interatomic potential that was used for the structure search.

A powder pattern is how a laboratory would recognise the phase. The lines' places follow from the cell by Bragg's law, λ = 2d sin θ, and their strengths from the structure factor F = Σ f·exp(−2π² g·U·g)·exp(2πi g·r), summed over the atoms. Here g is the reciprocal vector of length 1/d, r an atom's place, U its tensor of mean square displacements, and f its scattering strength. For X-rays f starts at the atomic number and falls with sin θ/λ, and for neutrons it's a fixed length, which doesn't grow with the atomic number. Both come from standard tables for neutral, natural atoms. The wavelength is set to λ = 1.5406 Å (copper Kα₁) throughout.

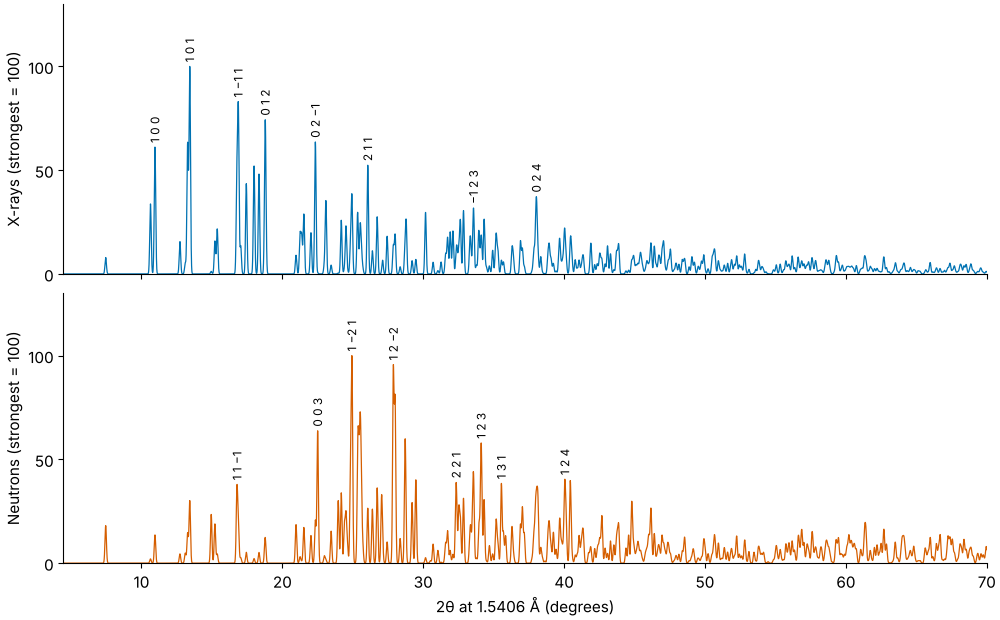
The calculated powder pattern of S46, for X-rays (top) and neutrons (bottom). Lines are given a full width of 0.12°, and some strong peaks are labelled, in the conventional cell of S46, by the reflection that adds the most at their top.

### Polymorph S46

DFT's static cell, in P1, has a = 7.973, b = 8.143 and c = 11.786 Å, with α = 91.7°, β = 91.2° and γ = 91.4°. The thermal strain comes from the learned potential's phonons in twelve strained cells. To first order it is the elastic compliance times Σ E·γ/V, where E is a mode's energy with its zero-point part, γ its Grüneisen tensor and V the volume. At 300 K that gives 1.24%, 2.16% and 0.61% along a, b and c. The cell then has a = 8.072, b = 8.319 and c = 11.858 Å, with α = 92.5°, β = 91.5° and γ = 90.6°, which is 4.0% larger in volume. The fractional coordinates are left as DFT's.

#### Thermal motion

An atom of mass m has U = Σ E·e·e*/(m·ω²), averaged over the mesh's wave vectors and summed over the branches, where E is a mode's energy with its zero-point part and e the atom's part of its eigenvector. These come from the learned potential's harmonic phonons, on a mesh of 8×8×4. A finite mesh misses a little of the longest waves' motion. At 300 K the distinct sites have the following, in Å², with B = 8π²U for the mean.

| Element and Wyckoff letter | x | y | z | Least U | Middle | Greatest | Mean U | B |
| --- | --- | --- | --- | --- | --- | --- | --- | --- |
| H a | 0.6945 | 0.7559 | 0.4057 | 0.0314 | 0.0555 | 0.1765 | 0.0878 | 6.93 |
| H a | 0.3371 | 0.5011 | 0.8795 | 0.0292 | 0.0390 | 0.0425 | 0.0369 | 2.91 |
| N a | 0.8631 | 0.1619 | 0.6263 | 0.0194 | 0.0235 | 0.0635 | 0.0355 | 2.80 |
| N a | 0.6724 | 0.8545 | 0.9171 | 0.0188 | 0.0282 | 0.0410 | 0.0293 | 2.31 |
| N a | 0.0178 | 0.1578 | 0.2212 | 0.0189 | 0.0230 | 0.0377 | 0.0266 | 2.10 |
| N a | 0.1642 | 0.6307 | 0.2364 | 0.0253 | 0.0256 | 0.0284 | 0.0264 | 2.09 |
| N a | 0.6835 | 0.4332 | 0.3040 | 0.0217 | 0.0333 | 0.0441 | 0.0330 | 2.61 |
| N a | 0.3822 | 0.3627 | 0.5646 | 0.0207 | 0.0228 | 0.0252 | 0.0229 | 1.81 |
| N a | 0.2643 | 0.8973 | 0.5798 | 0.0201 | 0.0296 | 0.0438 | 0.0312 | 2.46 |
| N a | 0.8138 | 0.6140 | 0.6271 | 0.0190 | 0.0255 | 0.0772 | 0.0406 | 3.20 |
| N a | 0.2300 | 0.0947 | 0.8402 | 0.0220 | 0.0257 | 0.0322 | 0.0266 | 2.10 |
| N a | 0.9381 | 0.5478 | 0.9956 | 0.0185 | 0.0252 | 0.0280 | 0.0239 | 1.89 |
| N a | 0.5306 | 0.3093 | 0.9898 | 0.0174 | 0.0276 | 0.0286 | 0.0246 | 1.94 |
| N a | 0.3906 | 0.9439 | 0.1754 | 0.0221 | 0.0270 | 0.0289 | 0.0260 | 2.05 |
| O a | 0.5167 | 0.3531 | 0.6206 | 0.0206 | 0.0305 | 0.0540 | 0.0350 | 2.77 |
| O a | 0.2266 | 0.9143 | 0.4729 | 0.0216 | 0.0337 | 0.0444 | 0.0332 | 2.62 |
| O a | 0.3587 | 0.0080 | 0.8566 | 0.0253 | 0.0281 | 0.0585 | 0.0373 | 2.94 |
| O a | 0.9314 | 0.5903 | 0.5621 | 0.0240 | 0.0493 | 0.1942 | 0.0892 | 7.04 |
| O a | 0.9685 | 0.6999 | 0.9820 | 0.0218 | 0.0239 | 0.0778 | 0.0412 | 3.25 |
| O a | 0.5843 | 0.2465 | 0.0792 | 0.0255 | 0.0416 | 0.0482 | 0.0384 | 3.03 |
| O a | 0.6006 | 0.3039 | 0.3299 | 0.0236 | 0.0418 | 0.0589 | 0.0414 | 3.27 |
| O a | 0.2819 | 0.9758 | 0.0977 | 0.0233 | 0.0242 | 0.0836 | 0.0437 | 3.45 |
| O a | 0.6824 | 0.8949 | 0.8150 | 0.0260 | 0.0406 | 0.0807 | 0.0491 | 3.88 |
| O a | 0.7543 | 0.0566 | 0.5918 | 0.0217 | 0.0398 | 0.0498 | 0.0371 | 2.93 |
| O a | 0.0756 | 0.7534 | 0.2358 | 0.0236 | 0.0409 | 0.0868 | 0.0504 | 3.98 |
| O a | 0.0739 | 0.1528 | 0.3208 | 0.0270 | 0.0357 | 0.0446 | 0.0358 | 2.83 |
| O a | 0.8969 | 0.0723 | 0.1861 | 0.0199 | 0.0483 | 0.0769 | 0.0484 | 3.82 |
| O a | 0.2214 | 0.5740 | 0.1443 | 0.0247 | 0.0286 | 0.0359 | 0.0297 | 2.35 |
| O a | 0.8439 | 0.2392 | 0.7175 | 0.0181 | 0.0316 | 0.1814 | 0.0770 | 6.08 |
| O a | 0.6044 | 0.7183 | 0.9396 | 0.0183 | 0.0481 | 0.0614 | 0.0426 | 3.36 |
| O a | 0.8239 | 0.5853 | 0.7294 | 0.0230 | 0.0635 | 0.1134 | 0.0666 | 5.26 |
| O a | 0.1563 | 0.8647 | 0.6477 | 0.0293 | 0.0350 | 0.0961 | 0.0535 | 4.22 |
| O a | 0.0027 | 0.4422 | 0.9326 | 0.0243 | 0.0305 | 0.0421 | 0.0323 | 2.55 |
| O a | 0.2447 | 0.2114 | 0.7749 | 0.0243 | 0.0426 | 0.0548 | 0.0406 | 3.20 |
| O a | 0.4717 | 0.8186 | 0.1694 | 0.0234 | 0.0308 | 0.1061 | 0.0535 | 4.22 |
| O a | 0.6168 | 0.3081 | 0.9033 | 0.0175 | 0.0328 | 0.0516 | 0.0340 | 2.68 |
| O a | 0.3406 | 0.2562 | 0.4908 | 0.0230 | 0.0323 | 0.0558 | 0.0371 | 2.93 |
| O a | 0.8318 | 0.4522 | 0.3339 | 0.0205 | 0.1176 | 0.1360 | 0.0914 | 7.21 |
| O a | 0.4074 | 0.0459 | 0.2565 | 0.0243 | 0.0386 | 0.0622 | 0.0417 | 3.29 |
| O a | 0.6085 | 0.5382 | 0.2481 | 0.0262 | 0.0369 | 0.0821 | 0.0484 | 3.82 |
| O a | 0.4169 | 0.9155 | 0.6046 | 0.0192 | 0.0443 | 0.0618 | 0.0417 | 3.30 |
| O a | 0.2867 | 0.4817 | 0.5832 | 0.0221 | 0.0266 | 0.0434 | 0.0307 | 2.42 |
| O a | 0.6762 | 0.6707 | 0.5865 | 0.0307 | 0.0362 | 0.0455 | 0.0375 | 2.96 |
| O a | 0.0974 | 0.0596 | 0.8879 | 0.0229 | 0.0453 | 0.0488 | 0.0390 | 3.08 |
| O a | 0.3881 | 0.3732 | 0.9905 | 0.0215 | 0.0400 | 0.0617 | 0.0410 | 3.24 |
| O a | 0.8434 | 0.5071 | 0.0724 | 0.0235 | 0.0447 | 0.0476 | 0.0386 | 3.05 |
| O a | 0.7336 | 0.8529 | 0.3677 | 0.0203 | 0.0287 | 0.0579 | 0.0356 | 2.81 |
| O a | 0.2968 | 0.5922 | 0.8332 | 0.0167 | 0.0220 | 0.0283 | 0.0223 | 1.76 |
| O a | 0.2017 | 0.5609 | 0.3266 | 0.0236 | 0.0376 | 0.0653 | 0.0422 | 3.33 |
| O a | 0.9911 | 0.1884 | 0.5685 | 0.0190 | 0.0423 | 0.1863 | 0.0825 | 6.52 |
| O a | 0.0876 | 0.2557 | 0.1530 | 0.0202 | 0.0302 | 0.0452 | 0.0319 | 2.52 |
| O a | 0.7276 | 0.9471 | 0.9951 | 0.0204 | 0.0392 | 0.0601 | 0.0399 | 3.15 |
| Na a | 0.8771 | 0.1965 | 0.9940 | 0.0215 | 0.0296 | 0.0592 | 0.0368 | 2.90 |
| Na a | 0.0654 | 0.3877 | 0.4463 | 0.0209 | 0.0245 | 0.0308 | 0.0254 | 2.01 |
| Na a | 0.0751 | 0.4347 | 0.7410 | 0.0199 | 0.0267 | 0.0388 | 0.0284 | 2.25 |
| Na a | 0.5503 | 0.0539 | 0.4363 | 0.0241 | 0.0258 | 0.0483 | 0.0327 | 2.58 |
| Na a | 0.7710 | 0.7730 | 0.1643 | 0.0274 | 0.0351 | 0.0513 | 0.0379 | 3.00 |
| Na a | 0.5619 | 0.1317 | 0.7421 | 0.0215 | 0.0254 | 0.0348 | 0.0272 | 2.15 |
| Hg a | 0.2571 | 0.7755 | 0.9668 | 0.0194 | 0.0258 | 0.0305 | 0.0252 | 1.99 |
| Hg a | 0.9688 | 0.8917 | 0.4315 | 0.0197 | 0.0257 | 0.0373 | 0.0276 | 2.18 |
| Hg a | 0.3609 | 0.3336 | 0.2085 | 0.0190 | 0.0217 | 0.0274 | 0.0227 | 1.79 |
| Hg a | 0.5034 | 0.6534 | 0.7311 | 0.0201 | 0.0244 | 0.0376 | 0.0274 | 2.16 |

| T (K) | Mean U of H | Mean U of N | Mean U of O | Mean U of Na | Mean U of Hg |
| --- | --- | --- | --- | --- | --- |
| 0 | 0.0214 | 0.0040 | 0.0066 | 0.0056 | 0.0019 |
| 100 | 0.0319 | 0.0107 | 0.0166 | 0.0119 | 0.0087 |
| 200 | 0.0465 | 0.0197 | 0.0306 | 0.0214 | 0.0172 |
| 300 | 0.0624 | 0.0289 | 0.0450 | 0.0314 | 0.0257 |
| 400 | 0.0788 | 0.0381 | 0.0596 | 0.0416 | 0.0343 |
| 600 | 0.1128 | 0.0567 | 0.0890 | 0.0620 | 0.0513 |
| 900 | 0.1650 | 0.0847 | 0.1331 | 0.0927 | 0.0770 |

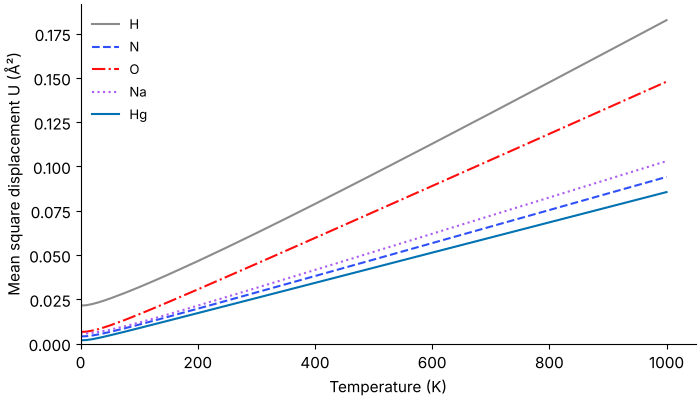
The harmonic mean square displacement along one direction in S46, averaged over directions and over each element's atoms. What remains at 0 K is zero-point motion.

#### The strongest X-ray line, worked through

For 1 0 1, d = 6.5895 Å, so 2θ = 13.43° and sin θ/λ = 0.0759 per Å. Each element's sum is over its atoms in the calculated cell of 62, and holds their phases and thermal factors.

| Element | f (electrons) | Sum, real part | Imaginary part |
| --- | --- | --- | --- |
| H | 0.91 | 0.985 | 1.529 |
| N | 6.51 | −1.071 | −0.271 |
| O | 7.55 | −1.163 | 0.126 |
| Na | 10.16 | 1.655 | −1.235 |
| Hg | 77.61 | −1.443 | 2.119 |

Adding f times each sum gives |F| = 188.0 electrons. The line's strength is |F|² times the number of equivalent reflections, 2, times the Lorentz and polarisation factor (1 + cos²2θ)/(sin²θ·cos θ) = 143.4. Neutrons have the same form without the factor 1 + cos²2θ.

#### Lines

From 2θ = 3.1° to 70°, 549 distinct reflections reach 1% of the strongest for X-rays or for neutrons. These are the 150 strongest. Reflections that overlap are listed apart.

| h k l | d (Å) | 2θ (°) | Equivalents | X-ray F (electrons) | X-ray strength (strongest = 100) | Neutron F (fm) | Neutron strength (strongest = 100) |
| --- | --- | --- | --- | --- | --- | --- | --- |
| 0 0 1 | 11.8429 | 7.46 | 2 | 29.3 | 8.0 | 15.6 | 19.7 |
| 0 1 0 | 8.3102 | 10.64 | 2 | 86.6 | 34.0 | 7.5 | 2.2 |
| 1 0 0 | 8.0688 | 10.96 | 2 | 120.1 | 61.6 | 19.8 | 14.8 |
| 0 1 −1 | 6.9489 | 12.73 | 2 | 70.5 | 15.7 | 13.2 | 4.9 |
| 0 1 1 | 6.6651 | 13.27 | 2 | 147.2 | 62.7 | 24.6 | 15.7 |
| 1 0 1 | 6.5895 | 13.43 | 2 | 188.0 | 100.0 | 36.0 | 32.7 |
| 0 0 2 | 5.9215 | 14.95 | 2 | 23.4 | 1.2 | 35.4 | 25.6 |
| 1 −1 0 | 5.8205 | 15.21 | 2 | 85.2 | 15.9 | 32.3 | 20.6 |
| 1 1 0 | 5.7579 | 15.38 | 2 | 100.8 | 21.8 | 15.7 | 4.8 |
| 1 1 −1 | 5.2814 | 16.77 | 2 | 159.3 | 45.6 | 48.4 | 38.1 |
| 1 −1 1 | 5.2496 | 16.88 | 2 | 207.3 | 76.2 | 35.9 | 20.8 |
| −1 1 1 | 5.1982 | 17.04 | 2 | 87.8 | 13.4 | 13.4 | 2.8 |
| 1 1 1 | 5.0811 | 17.44 | 2 | 162.5 | 43.8 | 19.4 | 5.7 |
| 0 1 −2 | 4.9267 | 17.99 | 2 | 183.5 | 52.4 | 13.0 | 2.4 |
| 1 0 −2 | 4.8337 | 18.34 | 2 | 180.1 | 48.5 | 20.3 | 5.6 |
| 0 1 2 | 4.7245 | 18.77 | 2 | 168.9 | 40.7 | 27.3 | 9.7 |
| 1 0 2 | 4.7162 | 18.80 | 2 | 164.2 | 38.3 | 18.4 | 4.4 |
| 1 1 −2 | 4.2333 | 20.97 | 2 | 89.5 | 9.1 | 43.9 | 20.2 |
| 1 −1 2 | 4.1770 | 21.25 | 2 | 130.3 | 18.7 | 18.1 | 3.3 |
| 0 2 0 | 4.1551 | 21.37 | 2 | 128.8 | 18.1 | 8.7 | 0.8 |
| −1 1 2 | 4.1254 | 21.52 | 2 | 164.2 | 29.0 | 43.3 | 18.8 |
| 2 0 0 | 4.0344 | 22.01 | 2 | 100.4 | 10.3 | 23.7 | 5.4 |
| 1 1 2 | 4.0303 | 22.04 | 2 | 99.7 | 10.2 | 31.5 | 9.5 |
| 0 2 −1 | 3.9762 | 22.34 | 2 | 253.9 | 64.1 | 48.9 | 22.3 |
| 0 0 3 | 3.9476 | 22.50 | 2 | 22.2 | 0.5 | 87.0 | 69.4 |
| 2 0 −1 | 3.8493 | 23.09 | 2 | 194.9 | 35.2 | 14.3 | 1.8 |
| 2 0 1 | 3.7892 | 23.46 | 2 | 69.1 | 4.3 | 44.6 | 16.8 |
| 1 −2 0 | 3.7104 | 23.96 | 2 | 21.9 | 0.4 | 63.6 | 32.8 |
| 1 2 0 | 3.6779 | 24.18 | 2 | 175.9 | 26.1 | 68.0 | 36.9 |
| 2 −1 0 | 3.6448 | 24.40 | 2 | 48.5 | 1.9 | 49.5 | 19.3 |
| 0 1 −3 | 3.6286 | 24.51 | 2 | 167.4 | 22.9 | 56.0 | 24.4 |
| 2 1 0 | 3.6140 | 24.61 | 2 | 45.6 | 1.7 | 34.8 | 9.4 |
| 1 0 −3 | 3.5827 | 24.83 | 2 | 123.8 | 12.2 | 74.6 | 42.3 |
| 1 −2 1 | 3.5690 | 24.93 | 2 | 200.0 | 31.6 | 100.1 | 75.5 |
| 1 2 −1 | 3.5643 | 24.96 | 2 | 91.9 | 6.7 | 66.2 | 32.9 |
| −1 2 1 | 3.5131 | 25.33 | 2 | 168.5 | 21.7 | 38.8 | 11.0 |
| 1 0 3 | 3.5104 | 25.35 | 2 | 91.1 | 6.3 | 63.7 | 29.6 |
| 0 1 3 | 3.5061 | 25.38 | 2 | 64.3 | 3.1 | 56.8 | 23.4 |
| 2 1 −1 | 3.4983 | 25.44 | 2 | 29.6 | 0.7 | 65.3 | 30.9 |
| −2 1 1 | 3.4874 | 25.52 | 2 | 170.0 | 21.7 | 88.8 | 56.8 |
| 2 −1 1 | 3.4798 | 25.58 | 2 | 56.6 | 2.4 | 51.0 | 18.7 |
| 0 2 −2 | 3.4744 | 25.62 | 2 | 100.9 | 7.6 | 51.7 | 19.1 |
| 1 2 1 | 3.4628 | 25.71 | 2 | 56.5 | 2.4 | 33.3 | 7.9 |
| 2 1 1 | 3.4164 | 26.06 | 2 | 270.8 | 52.8 | 64.6 | 28.9 |
| 2 0 −2 | 3.3749 | 26.39 | 2 | 126.7 | 11.3 | 64.9 | 28.4 |
| 1 1 −3 | 3.3332 | 26.72 | 2 | 141.7 | 13.7 | 29.7 | 5.8 |
| 0 2 2 | 3.3325 | 26.73 | 2 | 143.7 | 14.1 | 71.6 | 33.7 |
| 2 0 2 | 3.2948 | 27.04 | 2 | 9.3 | 0.1 | 71.7 | 33.1 |
| 1 −1 3 | 3.2861 | 27.11 | 2 | 100.1 | 6.6 | 34.1 | 7.5 |
| −1 1 3 | 3.2484 | 27.43 | 2 | 168.3 | 18.3 | 42.1 | 11.1 |
| 1 2 −2 | 3.1983 | 27.87 | 2 | 146.1 | 13.3 | 128.2 | 100.0 |
| 1 −2 2 | 3.1841 | 28.00 | 2 | 133.1 | 11.0 | 110.4 | 73.5 |
| 1 1 3 | 3.1838 | 28.00 | 2 | 112.8 | 7.9 | 40.1 | 9.7 |
| 2 1 −2 | 3.1447 | 28.36 | 2 | 76.2 | 3.5 | 46.9 | 12.9 |
| −2 1 2 | 3.1093 | 28.69 | 2 | 107.0 | 6.7 | 48.2 | 13.4 |
| −1 2 2 | 3.1057 | 28.72 | 2 | 92.3 | 5.0 | 96.7 | 53.8 |
| 2 −1 2 | 3.0986 | 28.79 | 2 | 199.3 | 23.1 | 15.3 | 1.3 |
| 1 2 2 | 3.0553 | 29.21 | 2 | 106.9 | 6.5 | 75.6 | 31.8 |
| 2 1 2 | 3.0283 | 29.47 | 2 | 113.1 | 7.1 | 89.5 | 43.8 |
| 0 0 4 | 2.9607 | 30.16 | 2 | 237.9 | 29.9 | 23.4 | 2.9 |
| 2 −2 0 | 2.9102 | 30.70 | 2 | 105.9 | 5.7 | 44.4 | 10.0 |
| 2 2 −1 | 2.8296 | 31.59 | 2 | 135.3 | 8.7 | 34.6 | 5.7 |
| −2 2 1 | 2.8181 | 31.73 | 2 | 192.4 | 17.5 | 59.2 | 16.7 |
| 1 0 −4 | 2.8030 | 31.90 | 2 | 164.9 | 12.7 | 34.9 | 5.7 |
| 0 2 3 | 2.8006 | 31.93 | 2 | 134.7 | 8.5 | 15.0 | 1.1 |
| 2 0 3 | 2.7859 | 32.10 | 2 | 212.7 | 20.9 | 31.6 | 4.7 |
| 0 3 0 | 2.7701 | 32.29 | 2 | 64.9 | 1.9 | 50.6 | 11.8 |
| 2 2 1 | 2.7665 | 32.33 | 2 | 102.3 | 4.7 | 76.5 | 26.9 |
| 1 2 −3 | 2.7622 | 32.39 | 2 | 147.2 | 9.8 | 51.3 | 12.1 |
| 0 1 4 | 2.7507 | 32.52 | 2 | 158.7 | 11.3 | 77.9 | 27.6 |
| 1 −2 3 | 2.7418 | 32.63 | 2 | 238.1 | 25.2 | 70.3 | 22.3 |
| 2 1 −3 | 2.7238 | 32.86 | 2 | 238.1 | 24.9 | 78.5 | 27.5 |
| 1 1 −4 | 2.6873 | 33.31 | 2 | 130.9 | 7.3 | 27.0 | 3.2 |
| −2 1 3 | 2.6831 | 33.37 | 2 | 161.1 | 11.0 | 60.0 | 15.6 |
| 2 −1 3 | 2.6728 | 33.50 | 2 | 107.8 | 4.9 | 69.8 | 21.0 |
| −1 2 3 | 2.6670 | 33.58 | 2 | 256.0 | 27.4 | 94.3 | 38.2 |
| 2 2 −2 | 2.6407 | 33.92 | 2 | 160.5 | 10.5 | 22.5 | 2.1 |
| 3 0 −1 | 2.6376 | 33.96 | 2 | 172.8 | 12.2 | 66.1 | 18.3 |
| 1 −3 0 | 2.6287 | 34.08 | 2 | 133.9 | 7.3 | 78.0 | 25.4 |
| 1 2 3 | 2.6251 | 34.13 | 2 | 164.7 | 11.0 | 98.1 | 40.1 |
| 1 3 0 | 2.6113 | 34.31 | 2 | 226.9 | 20.5 | 87.3 | 31.4 |
| 3 −1 0 | 2.5671 | 34.92 | 2 | 172.9 | 11.5 | 34.9 | 4.9 |
| 0 3 −2 | 2.5529 | 35.12 | 2 | 146.8 | 8.2 | 38.2 | 5.8 |
| −1 3 1 | 2.5482 | 35.19 | 2 | 193.7 | 14.2 | 63.5 | 15.9 |
| 2 2 2 | 2.5406 | 35.30 | 2 | 169.8 | 10.8 | 50.7 | 10.1 |
| 1 3 1 | 2.5236 | 35.55 | 2 | 133.8 | 6.6 | 103.8 | 41.6 |
| 3 1 −1 | 2.5134 | 35.69 | 2 | 121.1 | 5.4 | 55.0 | 11.6 |
| 3 −1 1 | 2.5031 | 35.85 | 2 | 17.5 | 0.1 | 61.3 | 14.3 |
| 3 0 −2 | 2.4730 | 36.30 | 2 | 165.7 | 9.7 | 59.8 | 13.3 |
| 0 3 2 | 2.4675 | 36.38 | 2 | 145.8 | 7.5 | 34.0 | 4.3 |
| 1 3 −2 | 2.4348 | 36.89 | 2 | 163.5 | 9.1 | 61.5 | 13.6 |
| 3 0 2 | 2.4254 | 37.04 | 2 | 188.3 | 12.0 | 89.4 | 28.6 |
| 2 0 −4 | 2.4169 | 37.17 | 2 | 103.0 | 3.6 | 65.0 | 15.0 |
| 3 1 −2 | 2.3758 | 37.84 | 2 | 152.4 | 7.5 | 55.4 | 10.6 |
| 0 0 5 | 2.3686 | 37.96 | 2 | 138.4 | 6.1 | 74.7 | 19.1 |
| 1 2 −4 | 2.3660 | 38.00 | 2 | 206.0 | 13.5 | 46.0 | 7.2 |
| −3 1 2 | 2.3647 | 38.02 | 2 | 170.6 | 9.3 | 40.6 | 5.6 |
| 0 2 4 | 2.3623 | 38.06 | 2 | 232.6 | 17.2 | 79.2 | 21.4 |
| 2 0 4 | 2.3581 | 38.13 | 2 | 108.9 | 3.8 | 74.6 | 18.9 |
| 2 −2 3 | 2.3565 | 38.16 | 2 | 122.7 | 4.8 | 55.2 | 10.3 |
| 0 3 −3 | 2.3163 | 38.85 | 2 | 165.9 | 8.4 | 62.6 | 12.9 |
| 3 1 2 | 2.3110 | 38.94 | 2 | 204.9 | 12.7 | 75.6 | 18.7 |
| 0 1 −5 | 2.3050 | 39.05 | 2 | 121.6 | 4.4 | 49.5 | 8.0 |
| 2 −1 4 | 2.2937 | 39.25 | 2 | 92.3 | 2.5 | 54.7 | 9.6 |
| 3 −2 0 | 2.2691 | 39.69 | 2 | 215.6 | 13.5 | 82.8 | 21.7 |
| 2 −3 1 | 2.2626 | 39.81 | 2 | 125.2 | 4.5 | 55.7 | 9.8 |
| 1 2 4 | 2.2509 | 40.02 | 2 | 213.1 | 12.9 | 76.4 | 18.2 |
| 3 0 −3 | 2.2499 | 40.04 | 2 | 124.6 | 4.4 | 70.4 | 15.4 |
| 3 2 0 | 2.2468 | 40.10 | 2 | 138.4 | 5.4 | 68.6 | 14.6 |
| −2 3 1 | 2.2441 | 40.15 | 2 | 108.4 | 3.3 | 62.0 | 11.9 |
| 1 3 −3 | 2.2300 | 40.42 | 2 | 118.2 | 3.9 | 75.4 | 17.4 |
| 1 1 −5 | 2.2294 | 40.43 | 2 | 129.1 | 4.6 | 62.2 | 11.8 |
| −3 2 1 | 2.2275 | 40.46 | 2 | 137.6 | 5.3 | 60.6 | 11.2 |
| 3 0 3 | 2.1965 | 41.06 | 2 | 157.3 | 6.6 | 69.3 | 14.3 |
| 3 2 1 | 2.1893 | 41.20 | 2 | 102.8 | 2.8 | 54.0 | 8.6 |
| −1 1 5 | 2.1844 | 41.30 | 2 | 145.3 | 5.6 | 64.3 | 12.2 |
| 3 1 −3 | 2.1807 | 41.37 | 2 | 156.9 | 6.5 | 62.4 | 11.4 |
| 1 1 5 | 2.1536 | 41.92 | 2 | 181.2 | 8.4 | 32.8 | 3.1 |
| 3 −1 3 | 2.1414 | 42.17 | 2 | 133.6 | 4.5 | 52.0 | 7.7 |
| −2 3 2 | 2.1243 | 42.52 | 2 | 185.8 | 8.6 | 62.8 | 11.0 |
| 2 2 −4 | 2.1167 | 42.68 | 2 | 148.9 | 5.5 | 87.1 | 21.1 |
| 3 1 3 | 2.1062 | 42.90 | 2 | 141.2 | 4.9 | 53.5 | 7.9 |
| 0 2 −5 | 2.0981 | 43.08 | 2 | 237.8 | 13.6 | 43.2 | 5.1 |
| 2 −2 4 | 2.0885 | 43.29 | 2 | 197.5 | 9.3 | 65.5 | 11.6 |
| 0 4 0 | 2.0775 | 43.53 | 2 | 92.8 | 2.0 | 59.7 | 9.6 |
| 3 2 2 | 2.0697 | 43.70 | 2 | 174.0 | 7.1 | 55.9 | 8.3 |
| 2 0 −5 | 2.0660 | 43.78 | 2 | 159.9 | 6.0 | 65.1 | 11.3 |
| 0 4 −1 | 2.0619 | 43.87 | 2 | 223.1 | 11.5 | 78.8 | 16.4 |
| 1 2 −5 | 2.0393 | 44.39 | 2 | 81.1 | 1.5 | 55.3 | 7.9 |
| 0 4 1 | 2.0310 | 44.58 | 2 | 90.5 | 1.8 | 75.7 | 14.8 |
| 1 −2 5 | 2.0221 | 44.79 | 2 | 152.6 | 5.1 | 97.9 | 24.5 |
| 2 0 5 | 2.0199 | 44.83 | 2 | 52.8 | 0.6 | 55.9 | 8.0 |
| 2 −3 3 | 2.0035 | 45.22 | 2 | 137.1 | 4.1 | 57.3 | 8.2 |
| −1 2 5 | 1.9719 | 45.99 | 2 | 101.8 | 2.2 | 61.6 | 9.2 |
| 4 −1 0 | 1.9651 | 46.16 | 2 | 182.9 | 6.9 | 82.3 | 16.4 |
| 4 1 0 | 1.9554 | 46.40 | 2 | 255.9 | 13.4 | 80.3 | 15.5 |
| 4 −1 1 | 1.9341 | 46.94 | 2 | 196.6 | 7.7 | 67.1 | 10.6 |
| 2 −4 0 | 1.8552 | 49.06 | 2 | 205.0 | 7.5 | 15.8 | 0.5 |
| −2 2 5 | 1.8260 | 49.90 | 2 | 216.1 | 8.1 | 65.9 | 9.2 |
| 2 0 −6 | 1.7913 | 50.94 | 2 | 178.1 | 5.2 | 62.9 | 8.1 |
| 3 3 −4 | 1.6479 | 55.74 | 2 | 86.6 | 1.0 | 66.0 | 7.7 |
| 4 3 −1 | 1.6175 | 56.88 | 2 | 173.1 | 3.8 | 75.8 | 9.9 |
| −2 4 4 | 1.5528 | 59.48 | 2 | 198.1 | 4.6 | 84.1 | 11.4 |
| 2 −5 1 | 1.5359 | 60.20 | 2 | 72.7 | 0.6 | 74.9 | 8.8 |
| 2 5 0 | 1.5309 | 60.42 | 2 | 167.1 | 3.1 | 70.0 | 7.7 |
| −4 3 3 | 1.5110 | 61.30 | 2 | 207.7 | 4.7 | 72.8 | 8.1 |
| 3 −3 5 | 1.5101 | 61.34 | 2 | 165.1 | 3.0 | 75.7 | 8.8 |
| 2 5 1 | 1.5086 | 61.41 | 2 | 48.8 | 0.3 | 72.8 | 8.1 |
| 0 0 8 | 1.4804 | 62.71 | 2 | 145.4 | 2.2 | 80.7 | 9.6 |
| −5 3 1 | 1.3913 | 67.24 | 2 | 142.2 | 1.8 | 86.7 | 10.1 |

### Limits

As a test, six supercells were drawn from the harmonic phonons' own distribution of displacements, with zero-point motion. This is the rms force that the harmonic constants miss in them, as a share of the whole, at the first of 100, 300 and 600 K where it passes 40%. The test's supercell is smaller than the phonons', and has harmonic constants of its own. A large share need not shift an element's mean frequency much.

| T (K) | All atoms of S46 | H | N | O | Na | Hg |
| --- | --- | --- | --- | --- | --- | --- |
| 100 | 30% | 63% | 22% | 34% | 34% | 25% |
| 300 | 53% | 62% | 31% | 63% | 67% | 51% |

Texture, absorption, anomalous scattering and diffuse scattering are left out. Neutrons are strongly absorbed by natural Hg, and that absorption is left out. With the force constants interpolated between the supercell's own wave vectors, S46 has imaginary modes down to 0.23i THz, which are left out of any sum that meets them. At q = (1/2, 1/2, 1/2) in the conventional cell's reciprocal axes, interpolation gives 0.23i THz, and a supercell that holds that wave vector gives 0.12i THz. So the potential has a weak instability there, and values that hang on the lowest modes are unsure. In S46 53% of the rms force at 300 K isn't harmonic, so its values at that temperature and above are rough. For H in S46 63% of the rms force isn't harmonic at 100 K, so that element's motion is rough from there. No separate long-range electric term is added to the phonons, so the splitting of longitudinal from transverse optical modes is missing at Γ and rough near it. Ordinary hydrogen gives neutrons a large incoherent background, and the deuteride's strengths would differ.

The expansion behind the warm cell proved to hang on the size of the strains used to find it, so that cell and its lines' angles are rough.

## Local structure and the atoms' vibrations of polymorph S46

The phonons here are calculated in the learned interatomic potential that was used for the structure search.

Total scattering and X-ray absorption fine structure see distances between atoms, blurred by vibration. Neighbours tend to move together, so the blur is less than their separate motions would give. For two atoms joined by the unit vector d, the mean square relative displacement is σ² = d·U₁·d + d·U₂·d − 2⟨(d·u₁)(d·u₂)⟩, where U is an atom's own mean square displacement and the last term is summed over all the phonons with their phases.

### Polymorph S46

The phonons are the learned potential's, from a supercell of 2976 atoms and a mesh of 8×8×4 wave vectors. Distances are those of its static structure, with no thermal expansion.

#### Near contacts

Each row is a set of contacts that symmetry makes equal, in the first shell of its two elements. Two elements are listed if their shortest distance is within 1.25 times the larger of their nearest-neighbour distances. A shell ends at the widest gap in their distances that begins within 1.35 times the shortest. σ² is in Å². The last column is the share of the two atoms' separate motion at 300 K that their moving together removes.

| Pair | Length (Å) | In the primitive cell | σ² at 20 K | σ² at 100 K | σ² at 200 K | σ² at 300 K | σ² at 450 K | σ² at 600 K | Correlation |
| --- | --- | --- | --- | --- | --- | --- | --- | --- | --- |
| H–O | 0.966 | 1 | 0.0047 | 0.0047 | 0.0047 | 0.0047 | 0.0047 | 0.0047 | 95% |
| H–O | 0.984 | 1 | 0.0052 | 0.0052 | 0.0052 | 0.0052 | 0.0053 | 0.0053 | 91% |
| Na–H | 2.682 | 1 | 0.0228 | 0.0244 | 0.0288 | 0.0343 | 0.0439 | 0.0544 | 44% |
| Na–H | 2.735 | 1 | 0.0276 | 0.0288 | 0.0331 | 0.0396 | 0.0516 | 0.0648 | 57% |
| Na–H | 2.920 | 1 | 0.0394 | 0.0518 | 0.0750 | 0.1016 | 0.1442 | 0.1881 | 50% |
| Hg–H | 2.426 | 1 | 0.0131 | 0.0132 | 0.0134 | 0.0139 | 0.0152 | 0.0170 | 76% |
| Hg–H | 2.509 | 1 | 0.0137 | 0.0143 | 0.0153 | 0.0166 | 0.0192 | 0.0222 | 69% |
| Hg–H | 2.551 | 1 | 0.0134 | 0.0138 | 0.0147 | 0.0158 | 0.0181 | 0.0208 | 75% |
| N–O | 1.216 | 1 | 0.0015 | 0.0015 | 0.0016 | 0.0016 | 0.0016 | 0.0017 | 98% |
| N–O | 1.223 | 1 | 0.0016 | 0.0016 | 0.0016 | 0.0016 | 0.0017 | 0.0018 | 97% |
| N–O | 1.224 | 1 | 0.0016 | 0.0016 | 0.0016 | 0.0016 | 0.0016 | 0.0017 | 96% |
| N–O | 1.227 | 1 | 0.0016 | 0.0016 | 0.0016 | 0.0016 | 0.0017 | 0.0018 | 96% |
| N–O | 1.232 | 1 | 0.0016 | 0.0016 | 0.0017 | 0.0017 | 0.0018 | 0.0019 | 99% |
| N–O | 1.232 | 1 | 0.0016 | 0.0016 | 0.0016 | 0.0016 | 0.0017 | 0.0018 | 98% |
| N–O | 1.235 | 1 | 0.0016 | 0.0016 | 0.0016 | 0.0017 | 0.0017 | 0.0018 | 97% |
| N–O | 1.236 | 1 | 0.0016 | 0.0016 | 0.0017 | 0.0017 | 0.0017 | 0.0018 | 97% |
| N–O | 1.236 | 1 | 0.0016 | 0.0017 | 0.0017 | 0.0017 | 0.0018 | 0.0019 | 96% |
| N–O | 1.236 | 1 | 0.0016 | 0.0016 | 0.0016 | 0.0017 | 0.0017 | 0.0018 | 97% |
| N–O | 1.237 | 1 | 0.0017 | 0.0017 | 0.0017 | 0.0018 | 0.0019 | 0.0021 | 98% |
| N–O | 1.237 | 1 | 0.0016 | 0.0016 | 0.0017 | 0.0017 | 0.0018 | 0.0019 | 97% |
| N–O | 1.238 | 1 | 0.0016 | 0.0016 | 0.0016 | 0.0017 | 0.0017 | 0.0018 | 95% |
| N–O | 1.239 | 1 | 0.0016 | 0.0016 | 0.0017 | 0.0017 | 0.0017 | 0.0018 | 97% |
| N–O | 1.240 | 1 | 0.0016 | 0.0016 | 0.0016 | 0.0017 | 0.0017 | 0.0018 | 98% |
| N–O | 1.242 | 1 | 0.0017 | 0.0017 | 0.0017 | 0.0017 | 0.0018 | 0.0019 | 96% |
| N–O | 1.243 | 1 | 0.0017 | 0.0017 | 0.0017 | 0.0017 | 0.0018 | 0.0019 | 96% |
| N–O | 1.246 | 1 | 0.0017 | 0.0017 | 0.0017 | 0.0017 | 0.0018 | 0.0020 | 97% |
| N–O | 1.247 | 1 | 0.0017 | 0.0017 | 0.0017 | 0.0017 | 0.0018 | 0.0019 | 97% |
| N–O | 1.250 | 1 | 0.0017 | 0.0018 | 0.0018 | 0.0019 | 0.0021 | 0.0023 | 96% |
| N–O | 1.252 | 1 | 0.0017 | 0.0017 | 0.0017 | 0.0017 | 0.0018 | 0.0019 | 97% |
| N–O | 1.252 | 1 | 0.0017 | 0.0018 | 0.0018 | 0.0019 | 0.0020 | 0.0021 | 96% |
| N–O | 1.252 | 1 | 0.0017 | 0.0017 | 0.0017 | 0.0018 | 0.0019 | 0.0020 | 96% |
| N–O | 1.255 | 1 | 0.0018 | 0.0018 | 0.0019 | 0.0020 | 0.0022 | 0.0024 | 97% |
| N–O | 1.256 | 1 | 0.0017 | 0.0017 | 0.0017 | 0.0018 | 0.0018 | 0.0020 | 96% |
| N–O | 1.260 | 1 | 0.0018 | 0.0018 | 0.0019 | 0.0020 | 0.0021 | 0.0024 | 96% |
| N–O | 1.263 | 1 | 0.0018 | 0.0018 | 0.0019 | 0.0019 | 0.0021 | 0.0023 | 96% |
| N–O | 1.263 | 1 | 0.0018 | 0.0018 | 0.0018 | 0.0018 | 0.0019 | 0.0020 | 96% |
| N–O | 1.264 | 1 | 0.0018 | 0.0019 | 0.0019 | 0.0020 | 0.0022 | 0.0024 | 96% |
| N–O | 1.266 | 1 | 0.0018 | 0.0018 | 0.0018 | 0.0019 | 0.0020 | 0.0021 | 96% |
| N–O | 1.272 | 1 | 0.0018 | 0.0018 | 0.0018 | 0.0019 | 0.0020 | 0.0021 | 96% |
| N–O | 1.278 | 1 | 0.0019 | 0.0019 | 0.0019 | 0.0020 | 0.0021 | 0.0023 | 97% |
| N–O | 1.291 | 1 | 0.0019 | 0.0020 | 0.0020 | 0.0020 | 0.0022 | 0.0024 | 96% |
| N–O | 1.292 | 1 | 0.0019 | 0.0020 | 0.0020 | 0.0021 | 0.0022 | 0.0025 | 97% |
| N–O | 1.293 | 1 | 0.0020 | 0.0020 | 0.0021 | 0.0022 | 0.0024 | 0.0026 | 97% |
| N–O | 1.303 | 1 | 0.0020 | 0.0020 | 0.0020 | 0.0021 | 0.0022 | 0.0024 | 96% |
| Na–N | 2.799 | 1 | 0.0053 | 0.0062 | 0.0088 | 0.0120 | 0.0170 | 0.0222 | 73% |
| Na–N | 2.887 | 1 | 0.0062 | 0.0077 | 0.0117 | 0.0162 | 0.0233 | 0.0306 | 64% |
| Na–N | 2.925 | 1 | 0.0061 | 0.0081 | 0.0126 | 0.0176 | 0.0254 | 0.0334 | 61% |
| Na–N | 2.942 | 1 | 0.0071 | 0.0093 | 0.0148 | 0.0208 | 0.0303 | 0.0398 | 60% |
| Na–N | 2.943 | 1 | 0.0066 | 0.0098 | 0.0158 | 0.0225 | 0.0327 | 0.0431 | 54% |
| Na–N | 2.945 | 1 | 0.0073 | 0.0097 | 0.0155 | 0.0219 | 0.0318 | 0.0420 | 68% |
| Na–N | 3.020 | 1 | 0.0079 | 0.0122 | 0.0205 | 0.0294 | 0.0432 | 0.0570 | 51% |
| Na–N | 3.090 | 1 | 0.0103 | 0.0241 | 0.0443 | 0.0652 | 0.0968 | 0.1286 | 0% |
| Na–N | 3.095 | 1 | 0.0092 | 0.0210 | 0.0382 | 0.0559 | 0.0829 | 0.1101 | 19% |
| Na–N | 3.150 | 1 | 0.0092 | 0.0143 | 0.0246 | 0.0356 | 0.0524 | 0.0694 | 49% |
| Na–N | 3.151 | 1 | 0.0088 | 0.0148 | 0.0257 | 0.0373 | 0.0549 | 0.0727 | 48% |
| Na–N | 3.193 | 1 | 0.0071 | 0.0099 | 0.0159 | 0.0224 | 0.0326 | 0.0430 | 52% |
| Na–N | 3.257 | 1 | 0.0068 | 0.0093 | 0.0147 | 0.0207 | 0.0300 | 0.0395 | 59% |
| Na–N | 3.259 | 1 | 0.0078 | 0.0114 | 0.0187 | 0.0267 | 0.0390 | 0.0515 | 44% |
| Na–N | 3.265 | 1 | 0.0068 | 0.0092 | 0.0144 | 0.0203 | 0.0295 | 0.0388 | 56% |
| Na–N | 3.273 | 1 | 0.0068 | 0.0101 | 0.0165 | 0.0235 | 0.0343 | 0.0452 | 55% |
| Na–N | 3.284 | 1 | 0.0073 | 0.0103 | 0.0165 | 0.0234 | 0.0341 | 0.0450 | 54% |
| Na–N | 3.286 | 1 | 0.0064 | 0.0101 | 0.0164 | 0.0232 | 0.0338 | 0.0446 | 50% |
| Na–N | 3.299 | 1 | 0.0069 | 0.0105 | 0.0172 | 0.0245 | 0.0357 | 0.0471 | 56% |
| Na–N | 3.326 | 1 | 0.0061 | 0.0084 | 0.0130 | 0.0182 | 0.0263 | 0.0345 | 62% |
| Na–N | 3.329 | 1 | 0.0068 | 0.0094 | 0.0151 | 0.0213 | 0.0310 | 0.0408 | 64% |
| Na–N | 3.342 | 1 | 0.0082 | 0.0135 | 0.0230 | 0.0332 | 0.0489 | 0.0646 | 35% |
| Na–N | 3.373 | 1 | 0.0077 | 0.0113 | 0.0186 | 0.0266 | 0.0389 | 0.0513 | 51% |
| Na–N | 3.425 | 1 | 0.0071 | 0.0103 | 0.0168 | 0.0239 | 0.0349 | 0.0461 | 56% |
| Na–N | 3.436 | 1 | 0.0086 | 0.0148 | 0.0257 | 0.0372 | 0.0548 | 0.0725 | 49% |
| Na–N | 3.454 | 1 | 0.0119 | 0.0258 | 0.0474 | 0.0698 | 0.1036 | 0.1377 | 22% |
| Na–N | 3.464 | 1 | 0.0082 | 0.0124 | 0.0207 | 0.0298 | 0.0436 | 0.0576 | 44% |
| Na–N | 3.468 | 1 | 0.0079 | 0.0130 | 0.0220 | 0.0317 | 0.0465 | 0.0615 | 41% |
| Na–N | 3.471 | 1 | 0.0085 | 0.0131 | 0.0223 | 0.0321 | 0.0471 | 0.0623 | 48% |
| Na–N | 3.555 | 1 | 0.0096 | 0.0178 | 0.0315 | 0.0458 | 0.0677 | 0.0897 | 22% |
| Na–N | 3.568 | 1 | 0.0067 | 0.0094 | 0.0151 | 0.0214 | 0.0311 | 0.0409 | 55% |
| Na–N | 3.615 | 1 | 0.0106 | 0.0199 | 0.0358 | 0.0523 | 0.0774 | 0.1027 | 38% |
| Na–N | 3.725 | 1 | 0.0104 | 0.0201 | 0.0361 | 0.0529 | 0.0783 | 0.1039 | 15% |
| Na–O | 2.287 | 1 | 0.0063 | 0.0071 | 0.0099 | 0.0134 | 0.0191 | 0.0249 | 73% |
| Na–O | 2.299 | 1 | 0.0063 | 0.0072 | 0.0101 | 0.0138 | 0.0196 | 0.0256 | 71% |
| Na–O | 2.311 | 1 | 0.0064 | 0.0073 | 0.0104 | 0.0142 | 0.0202 | 0.0264 | 72% |
| Na–O | 2.339 | 1 | 0.0063 | 0.0073 | 0.0105 | 0.0143 | 0.0204 | 0.0267 | 69% |
| Na–O | 2.348 | 1 | 0.0066 | 0.0079 | 0.0115 | 0.0159 | 0.0227 | 0.0298 | 74% |
| Na–O | 2.361 | 1 | 0.0066 | 0.0078 | 0.0111 | 0.0151 | 0.0216 | 0.0283 | 72% |
| Na–O | 2.365 | 1 | 0.0072 | 0.0082 | 0.0115 | 0.0156 | 0.0223 | 0.0292 | 71% |
| Na–O | 2.369 | 1 | 0.0063 | 0.0074 | 0.0104 | 0.0141 | 0.0201 | 0.0263 | 71% |
| Na–O | 2.371 | 1 | 0.0069 | 0.0094 | 0.0149 | 0.0210 | 0.0305 | 0.0402 | 58% |
| Na–O | 2.372 | 1 | 0.0073 | 0.0087 | 0.0128 | 0.0177 | 0.0255 | 0.0334 | 66% |
| Na–O | 2.380 | 1 | 0.0067 | 0.0079 | 0.0113 | 0.0155 | 0.0221 | 0.0290 | 70% |
| Na–O | 2.389 | 1 | 0.0076 | 0.0092 | 0.0136 | 0.0188 | 0.0272 | 0.0357 | 63% |
| Na–O | 2.395 | 1 | 0.0082 | 0.0100 | 0.0151 | 0.0212 | 0.0307 | 0.0403 | 62% |
| Na–O | 2.404 | 1 | 0.0071 | 0.0090 | 0.0138 | 0.0193 | 0.0279 | 0.0367 | 61% |
| Na–O | 2.419 | 1 | 0.0077 | 0.0097 | 0.0148 | 0.0207 | 0.0299 | 0.0393 | 61% |
| Na–O | 2.420 | 1 | 0.0083 | 0.0109 | 0.0172 | 0.0244 | 0.0355 | 0.0469 | 62% |
| Na–O | 2.425 | 1 | 0.0074 | 0.0090 | 0.0135 | 0.0188 | 0.0271 | 0.0356 | 65% |
| Na–O | 2.432 | 1 | 0.0089 | 0.0115 | 0.0182 | 0.0257 | 0.0374 | 0.0494 | 59% |
| Na–O | 2.432 | 1 | 0.0073 | 0.0091 | 0.0136 | 0.0188 | 0.0270 | 0.0355 | 54% |
| Na–O | 2.437 | 1 | 0.0085 | 0.0115 | 0.0185 | 0.0263 | 0.0384 | 0.0508 | 53% |
| Na–O | 2.441 | 1 | 0.0090 | 0.0124 | 0.0202 | 0.0287 | 0.0420 | 0.0555 | 49% |
| Na–O | 2.446 | 1 | 0.0082 | 0.0112 | 0.0177 | 0.0250 | 0.0363 | 0.0479 | 61% |
| Na–O | 2.446 | 1 | 0.0080 | 0.0098 | 0.0148 | 0.0207 | 0.0299 | 0.0394 | 60% |
| Na–O | 2.459 | 1 | 0.0093 | 0.0130 | 0.0215 | 0.0308 | 0.0451 | 0.0596 | 57% |
| Na–O | 2.477 | 1 | 0.0088 | 0.0116 | 0.0183 | 0.0260 | 0.0379 | 0.0499 | 65% |
| Na–O | 2.490 | 1 | 0.0085 | 0.0117 | 0.0188 | 0.0267 | 0.0390 | 0.0515 | 48% |
| Na–O | 2.504 | 1 | 0.0092 | 0.0141 | 0.0238 | 0.0343 | 0.0504 | 0.0667 | 46% |
| Na–O | 2.519 | 1 | 0.0087 | 0.0131 | 0.0216 | 0.0309 | 0.0453 | 0.0598 | 48% |
| Na–O | 2.520 | 1 | 0.0101 | 0.0141 | 0.0229 | 0.0326 | 0.0478 | 0.0631 | 57% |
| Na–O | 2.521 | 1 | 0.0099 | 0.0142 | 0.0234 | 0.0336 | 0.0493 | 0.0652 | 62% |
| Na–O | 2.536 | 1 | 0.0101 | 0.0145 | 0.0241 | 0.0345 | 0.0507 | 0.0670 | 50% |
| Na–O | 2.538 | 1 | 0.0112 | 0.0161 | 0.0268 | 0.0386 | 0.0567 | 0.0751 | 38% |
| Na–O | 2.540 | 1 | 0.0108 | 0.0187 | 0.0327 | 0.0476 | 0.0703 | 0.0932 | 38% |
| Na–O | 2.550 | 1 | 0.0115 | 0.0185 | 0.0321 | 0.0466 | 0.0688 | 0.0912 | 39% |
| Na–O | 2.557 | 1 | 0.0101 | 0.0145 | 0.0240 | 0.0344 | 0.0506 | 0.0669 | 44% |
| Na–O | 2.567 | 1 | 0.0108 | 0.0168 | 0.0285 | 0.0411 | 0.0606 | 0.0802 | 57% |
| Na–O | 2.610 | 1 | 0.0115 | 0.0187 | 0.0324 | 0.0470 | 0.0694 | 0.0919 | 37% |
| Na–O | 2.620 | 1 | 0.0116 | 0.0177 | 0.0304 | 0.0440 | 0.0648 | 0.0859 | 45% |
| Na–O | 2.648 | 1 | 0.0124 | 0.0236 | 0.0426 | 0.0624 | 0.0926 | 0.1230 | 15% |
| Na–O | 2.660 | 1 | 0.0113 | 0.0188 | 0.0327 | 0.0474 | 0.0700 | 0.0928 | 27% |
| Na–O | 2.664 | 1 | 0.0132 | 0.0252 | 0.0453 | 0.0664 | 0.0985 | 0.1308 | 15% |
| Na–O | 2.767 | 1 | 0.0158 | 0.0339 | 0.0628 | 0.0926 | 0.1378 | 0.1832 | 9% |
| Na–O | 2.772 | 1 | 0.0132 | 0.0248 | 0.0446 | 0.0653 | 0.0968 | 0.1285 | 18% |
| Na–O | 2.794 | 1 | 0.0104 | 0.0181 | 0.0316 | 0.0459 | 0.0678 | 0.0899 | 33% |
| Hg–O | 2.004 | 1 | 0.0020 | 0.0021 | 0.0022 | 0.0025 | 0.0031 | 0.0038 | 94% |
| Hg–O | 2.082 | 1 | 0.0023 | 0.0025 | 0.0031 | 0.0038 | 0.0051 | 0.0065 | 91% |
| Hg–O | 2.109 | 1 | 0.0026 | 0.0030 | 0.0037 | 0.0047 | 0.0064 | 0.0083 | 89% |
| Hg–O | 2.128 | 1 | 0.0027 | 0.0031 | 0.0039 | 0.0049 | 0.0067 | 0.0085 | 89% |
| Hg–O | 2.155 | 1 | 0.0027 | 0.0031 | 0.0040 | 0.0052 | 0.0072 | 0.0093 | 89% |
| Hg–O | 2.165 | 1 | 0.0032 | 0.0042 | 0.0061 | 0.0083 | 0.0118 | 0.0155 | 86% |
| Hg–O | 2.230 | 1 | 0.0038 | 0.0053 | 0.0082 | 0.0115 | 0.0165 | 0.0217 | 80% |
| Hg–O | 2.253 | 1 | 0.0034 | 0.0042 | 0.0060 | 0.0081 | 0.0115 | 0.0149 | 83% |

Where a shell is narrow, a measurement sees its thermal σ² and the static variance of its lengths added together. By kind, and split at any gap of over 0.2 Å, these are:

| Pair | Contacts in the primitive cell | Mean length (Å) | Static variance (Å²) | Thermal σ² at 20 K (Å²) | At 300 K | Range of lengths (Å) | Range of σ² at 300 K |
| --- | --- | --- | --- | --- | --- | --- | --- |
| H–O | 2 | 0.975 | 0.0001 | 0.0050 | 0.0050 | 0.966 to 0.984 | 0.0047 to 0.0052 |
| Na–H | 3 | 2.779 | 0.0104 | 0.0299 | 0.0585 | 2.682 to 2.920 | 0.0343 to 0.1016 |
| Hg–H | 3 | 2.495 | 0.0027 | 0.0134 | 0.0155 | 2.426 to 2.551 | 0.0139 to 0.0166 |
| N–O | 36 | 1.251 | 0.0004 | 0.0017 | 0.0018 | 1.216 to 1.303 | 0.0016 to 0.0022 |
| Na–N | 33 | 3.261 | 0.0511 | 0.0078 | 0.0308 | 2.799 to 3.725 | 0.0120 to 0.0698 |
| Na–O | 44 | 2.482 | 0.0155 | 0.0090 | 0.0311 | 2.287 to 2.794 | 0.0134 to 0.0926 |
| Hg–O | 8 | 2.141 | 0.0056 | 0.0029 | 0.0061 | 2.004 to 2.253 | 0.0025 to 0.0115 |

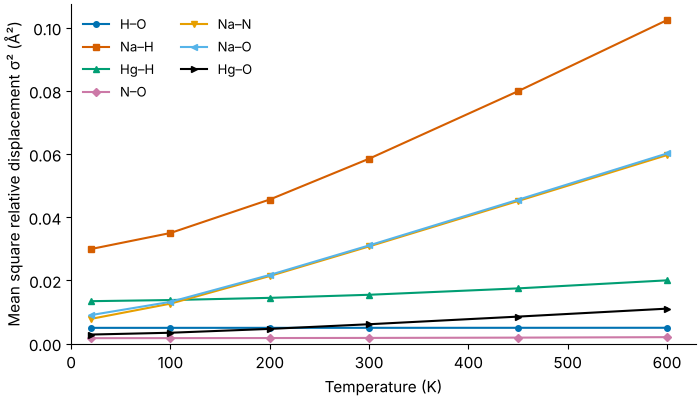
The mean σ² of each kind of near contact in S46. A stiff bond has a small value that rises slowly.

#### Pair distribution

Every pair within 13.5 Å adds a Gaussian of variance σ² at its distance. With ρᵢⱼ(r) the pairs of two elements per Å and per atom, each counted from both of its atoms, ρ the atoms per Å³ and w an element's weight, G(r) = Σ wᵢ·wⱼ·ρᵢⱼ(r)/(⟨w⟩²·r) − 4πr·ρ. Here ρ = 1/12.615. For X-rays w is taken as the atomic number, and for neutrons it is the natural element's scattering length in pymatgen's table. That length is negative for H, whose pairs with the other elements give negative peaks. At 300 K, in 1/Å²:

| r (Å) | X-rays | neutrons |
| --- | --- | --- |
| 1.20 | 0.52 | 5.13 |
| 1.30 | 0.18 | 4.15 |
| 1.40 | −1.37 | −1.29 |
| 1.50 | −1.49 | −1.50 |
| 1.60 | −1.59 | −1.61 |
| 1.70 | −1.69 | −1.72 |
| 1.80 | −1.79 | −1.82 |
| 1.90 | −1.80 | −1.87 |
| 2.00 | −0.93 | −1.52 |
| 2.10 | 0.68 | 0.34 |
| 2.20 | 1.16 | 1.51 |
| 2.30 | −0.32 | −1.16 |
| 2.40 | −0.21 | −1.25 |
| 2.50 | −0.17 | −1.30 |
| 2.60 | −0.19 | −1.23 |
| 2.70 | 0.01 | −0.79 |
| 2.80 | 0.58 | 0.07 |
| 2.90 | 0.72 | 0.60 |
| 3.00 | 0.07 | 0.45 |
| 3.10 | −0.45 | 0.37 |
| 3.20 | −0.63 | 0.47 |
| 3.30 | −0.62 | 0.54 |
| 3.40 | −0.23 | 0.50 |
| 3.50 | 0.38 | 0.35 |
| 3.60 | 0.13 | 0.07 |
| 3.70 | −0.73 | −0.17 |
| 3.80 | −1.15 | −0.21 |
| 3.90 | −1.02 | −0.01 |
| 4.00 | −0.42 | 0.40 |
| 4.10 | −0.18 | 0.60 |
| 4.20 | −0.42 | 0.48 |
| 4.30 | −0.58 | 0.34 |
| 4.40 | −0.47 | 0.27 |
| 4.50 | −0.14 | 0.27 |
| 4.60 | 0.24 | 0.31 |
| 4.70 | 0.46 | 0.36 |
| 4.80 | 0.38 | 0.37 |
| 4.90 | 0.09 | 0.33 |
| 5.00 | −0.18 | 0.29 |
| 5.10 | −0.28 | 0.24 |
| 5.20 | −0.20 | 0.12 |
| 5.30 | −0.02 | −0.04 |
| 5.40 | 0.11 | −0.19 |
| 5.50 | 0.07 | −0.32 |
| 5.60 | −0.12 | −0.45 |
| 5.70 | −0.28 | −0.60 |
| 5.80 | −0.28 | −0.72 |
| 5.90 | −0.09 | −0.75 |
| 6.00 | 0.17 | −0.67 |
| 6.10 | 0.36 | −0.55 |
| 6.20 | 0.42 | −0.44 |
| 6.30 | 0.32 | −0.36 |
| 6.40 | 0.12 | −0.31 |
| 6.50 | −0.02 | −0.26 |
| 6.60 | 0.02 | −0.16 |
| 6.70 | 0.22 | 0.02 |
| 6.80 | 0.42 | 0.24 |
| 6.90 | 0.46 | 0.41 |
| 7.00 | 0.29 | 0.48 |
| 7.10 | −0.05 | 0.43 |
| 7.20 | −0.45 | 0.31 |
| 7.30 | −0.80 | 0.16 |
| 7.40 | −1.03 | 0.01 |
| 7.50 | −1.08 | −0.09 |
| 7.60 | −0.84 | −0.09 |
| 7.70 | −0.23 | 0.08 |
| 7.80 | 0.67 | 0.38 |
| 7.90 | 1.59 | 0.74 |
| 8.00 | 2.20 | 1.02 |

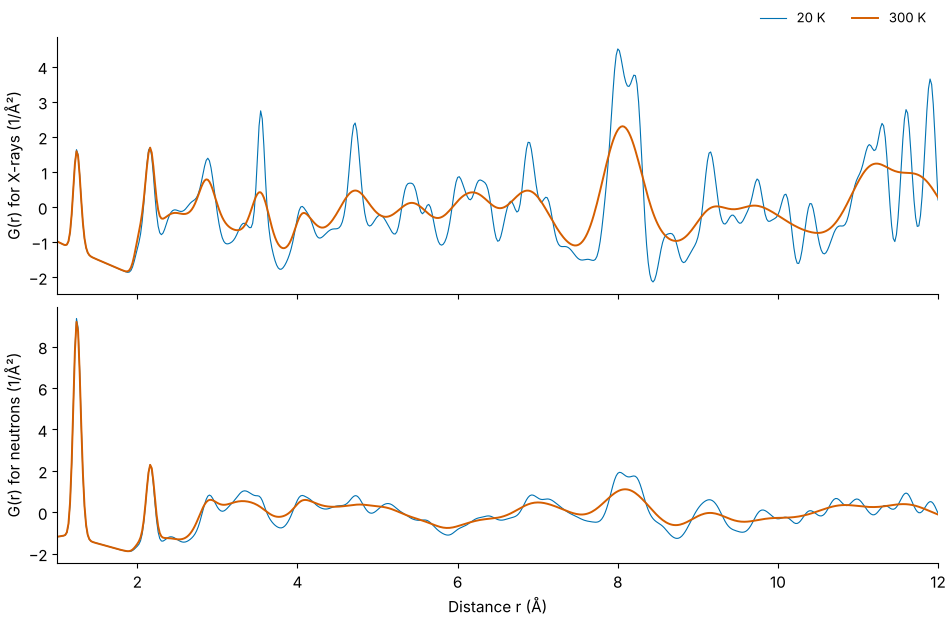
The reduced pair distribution function of S46 at 20 and 300 K, weighted for X-rays and for neutrons. The peaks' widths come from harmonic vibration alone, with no instrument's blur.

#### Kinetic energies and isotopes

An atom's kinetic energy K is half of its share of every mode's energy, and its mean force constant is its mass times its mean square angular frequency. K exceeds the classical 3kT/2 by an amount that, when hot, goes as the force constant over the mass, so among one element's sites the stiffest draws the heavy isotopes most. Modes too soft to count elsewhere are given their classical energy here. For a nominal isotope one unit heavier than the element's mean mass m, whether or not it has one, ln β = (K/kT − 3/2)/(m + 1), to first order in the mass. For the first site below at 300 K that is (159.290/25.852 − 1.5)/(1.01 + 1) = 2321.52×10⁻³. Between two phases at equilibrium the difference of their 1000 ln β is the vibrational part of the fractionation, per thousand. In the heaviest elements the nucleus's size matters more.

| Element | Atoms | Nearest neighbour (Å) | K at 20 K (meV) | K at 300 K | K at 600 K | Force constant (N/m) | 1000 ln β at 300 K | At 600 K |
| --- | --- | --- | --- | --- | --- | --- | --- | --- |
| H | 1 | 0.966 | 154.118 | 159.290 | 176.655 | 287 | 2321.52 | 954.52 |
| H | 1 | 0.984 | 161.290 | 163.197 | 175.604 | 257 | 2396.78 | 944.39 |
| N | 1 | 1.240 | 88.592 | 96.256 | 115.491 | 978 | 148.16 | 48.89 |
| N | 1 | 1.235 | 88.058 | 95.586 | 114.942 | 962 | 146.43 | 48.18 |
| N | 1 | 1.227 | 88.028 | 95.493 | 114.911 | 962 | 146.19 | 48.14 |
| N | 1 | 1.236 | 87.395 | 94.978 | 114.451 | 947 | 144.86 | 47.55 |
| N | 1 | 1.224 | 87.248 | 94.933 | 114.554 | 954 | 144.74 | 47.68 |
| N | 1 | 1.239 | 88.004 | 95.689 | 115.012 | 963 | 146.69 | 48.27 |
| N | 1 | 1.216 | 87.209 | 94.859 | 114.480 | 952 | 144.55 | 47.59 |
| N | 1 | 1.232 | 87.449 | 95.085 | 114.654 | 956 | 145.14 | 47.81 |
| N | 1 | 1.236 | 88.009 | 95.664 | 115.035 | 965 | 146.63 | 48.30 |
| N | 1 | 1.236 | 88.720 | 96.169 | 115.397 | 975 | 147.93 | 48.77 |
| N | 1 | 1.238 | 87.634 | 95.315 | 114.762 | 957 | 145.73 | 47.95 |
| N | 1 | 1.223 | 87.743 | 95.148 | 114.694 | 958 | 145.30 | 47.86 |
| O | 1 | 1.252 | 43.436 | 60.738 | 91.004 | 377 | 49.97 | 15.30 |
| O | 1 | 1.303 | 46.222 | 61.074 | 90.730 | 360 | 50.73 | 14.99 |
| O | 1 | 1.272 | 43.572 | 60.362 | 90.585 | 361 | 49.11 | 14.82 |
| O | 1 | 1.232 | 43.356 | 61.328 | 91.637 | 401 | 51.31 | 16.02 |
| O | 1 | 1.266 | 43.887 | 60.296 | 90.535 | 360 | 48.96 | 14.77 |
| O | 1 | 1.250 | 43.545 | 61.040 | 91.228 | 384 | 50.66 | 15.56 |
| O | 1 | 1.293 | 43.858 | 60.017 | 90.187 | 347 | 48.33 | 14.37 |
| O | 1 | 1.291 | 44.963 | 60.612 | 90.524 | 356 | 49.68 | 14.75 |
| O | 1 | 1.255 | 43.285 | 60.613 | 90.897 | 373 | 49.69 | 15.18 |
| O | 1 | 1.252 | 43.206 | 60.826 | 91.105 | 381 | 50.17 | 15.42 |
| O | 1 | 1.236 | 43.189 | 61.148 | 91.453 | 394 | 50.90 | 15.81 |
| O | 1 | 1.246 | 44.227 | 61.143 | 91.313 | 387 | 50.89 | 15.65 |
| O | 1 | 1.227 | 43.259 | 61.721 | 91.980 | 412 | 52.21 | 16.41 |
| O | 1 | 1.263 | 45.195 | 61.053 | 91.025 | 374 | 50.69 | 15.32 |
| O | 1 | 1.240 | 44.147 | 61.740 | 91.800 | 403 | 52.25 | 16.21 |
| O | 1 | 1.260 | 43.042 | 60.326 | 90.682 | 366 | 49.03 | 14.93 |
| O | 1 | 1.232 | 44.289 | 62.117 | 92.120 | 414 | 53.11 | 16.57 |
| O | 1 | 1.216 | 43.617 | 62.200 | 92.384 | 426 | 53.30 | 16.87 |
| O | 1 | 1.247 | 44.279 | 61.485 | 91.554 | 394 | 51.67 | 15.93 |
| O | 1 | 1.243 | 43.023 | 61.051 | 91.363 | 390 | 50.68 | 15.71 |
| O | 1 | 1.223 | 44.440 | 62.327 | 92.384 | 425 | 53.59 | 16.87 |
| O | 1 | 1.238 | 43.901 | 61.289 | 91.520 | 396 | 51.22 | 15.89 |
| O | 1 | 1.239 | 43.568 | 61.407 | 91.606 | 398 | 51.49 | 15.99 |
| O | 1 | 1.224 | 42.514 | 61.673 | 92.016 | 415 | 52.10 | 16.45 |
| O | 1 | 1.237 | 44.869 | 61.774 | 91.818 | 404 | 52.33 | 16.23 |
| O | 1 | 1.237 | 43.420 | 61.546 | 91.709 | 401 | 51.81 | 16.10 |
| O | 1 | 1.242 | 43.608 | 60.946 | 91.244 | 386 | 50.44 | 15.57 |
| O | 1 | 1.263 | 42.461 | 59.981 | 90.462 | 360 | 48.25 | 14.68 |
| O | 1 | 1.292 | 45.098 | 60.480 | 90.434 | 353 | 49.38 | 14.65 |
| O | 1 | 1.236 | 42.812 | 61.176 | 91.505 | 396 | 50.97 | 15.87 |
| O | 1 | 1.264 | 42.716 | 60.396 | 90.708 | 367 | 49.19 | 14.96 |
| O | 1 | 1.236 | 43.933 | 61.662 | 91.813 | 405 | 52.07 | 16.22 |
| O | 1 | 0.966 | 36.839 | 54.667 | 88.195 | 399 | 36.16 | 12.11 |
| O | 1 | 0.984 | 41.516 | 56.048 | 88.684 | 385 | 39.30 | 12.66 |
| O | 1 | 1.252 | 42.432 | 60.527 | 90.928 | 375 | 49.49 | 15.21 |
| O | 1 | 1.256 | 42.278 | 60.421 | 90.834 | 372 | 49.25 | 15.11 |
| O | 1 | 1.278 | 45.057 | 60.683 | 90.674 | 362 | 49.85 | 14.92 |
| O | 1 | 1.235 | 44.970 | 62.093 | 92.060 | 412 | 53.05 | 16.50 |
| Na | 1 | 2.339 | 15.081 | 41.020 | 78.699 | 42 | 3.62 | 0.92 |
| Na | 1 | 2.287 | 16.909 | 41.499 | 78.943 | 51 | 4.39 | 1.12 |
| Na | 1 | 2.311 | 16.525 | 41.398 | 78.892 | 49 | 4.22 | 1.08 |
| Na | 1 | 2.365 | 14.156 | 40.724 | 78.545 | 36 | 3.14 | 0.80 |
| Na | 1 | 2.420 | 13.228 | 40.460 | 78.411 | 31 | 2.71 | 0.69 |
| Na | 1 | 2.369 | 16.970 | 41.545 | 78.967 | 52 | 4.46 | 1.14 |
| Hg | 1 | 2.128 | 7.582 | 39.721 | 78.047 | 159 | 0.18 | 0.05 |
| Hg | 1 | 2.004 | 8.026 | 40.062 | 78.239 | 223 | 0.25 | 0.07 |
| Hg | 1 | 2.230 | 7.809 | 39.627 | 77.993 | 141 | 0.16 | 0.04 |
| Hg | 1 | 2.109 | 7.728 | 39.770 | 78.073 | 167 | 0.19 | 0.05 |

### Limits

As a test, six supercells were drawn from the harmonic phonons' own distribution of displacements, with zero-point motion. This is the rms force that the harmonic constants miss in them, as a share of the whole, at the first of 100, 300 and 600 K where it passes 40%. The test's supercell is smaller than the phonons', and has harmonic constants of its own. A large share need not shift an element's mean frequency much.

| T (K) | All atoms of S46 | H | N | O | Na | Hg |
| --- | --- | --- | --- | --- | --- | --- |
| 100 | 30% | 63% | 22% | 34% | 34% | 25% |
| 300 | 53% | 62% | 31% | 63% | 67% | 51% |

The motion is harmonic, so the peaks are symmetric. These values have no error bar of their own. With the force constants interpolated between the supercell's own wave vectors, S46 has imaginary modes down to 0.23i THz, which are left out of any sum that meets them. At q = (1/2, 1/2, 1/2) in the conventional cell's reciprocal axes, interpolation gives 0.23i THz, and a supercell that holds that wave vector gives 0.12i THz. So the potential has a weak instability there, and values that hang on the lowest modes are unsure. In S46 53% of the rms force at 300 K isn't harmonic, so its values at that temperature and above are rough. For H in S46 63% of the rms force isn't harmonic at 100 K, so that element's motion is rough from there. No separate long-range electric term is added to the phonons, so the splitting of longitudinal from transverse optical modes is missing at Γ and rough near it. The Na–O shell has no clear end, as the next distance after 2.794 Å is 2.979 Å. A shell ends at the widest gap in its distances that begins within 1.35 times the shortest. For loose contacts a small change of structure can move that end far, so their counts and means can't be compared between polymorphs. The Na–H contacts stop at 2.920 Å, and the next is at 3.885 Å. The Hg–H contacts stop at 2.551 Å, and the next is at 4.102 Å. Neutrons are strongly absorbed by natural Hg, and that absorption is left out. Hydrogen's ln β is rough, since it is first order in a mass that doubles.
